# Simulated properties of KGdAl8O14, polymorph F2

The nominal charges in KGdAl8O14 are K +1, Gd +3, Al +3 and O -2. A structure search gave the polymorphs and their orderings their names. “The learned potential” is the interatomic potential of that search. Our DFT code, like VASP, is a plane-wave DFT code. r²SCAN+EpsX is a hybrid whose share of exact exchange is set by the crystal's calculated ε∞. These logs supplement a report on the compound, whose other calculations supply the inputs that aren't derived here.

F2-1, one ordering of polymorph F2, as partly relaxed in r²SCAN+rVV10 with no U, in fractional coordinates:
C2; a 26.442, b 8.387, c 4.837, α 90.0, β 100.4, γ 90.0
K 4c 0.625 0.843 0.626
Gd 4c 0.625 0.330 0.111
Al 4c 0.691 0.010 0.184
Al 4c 0.941 0.007 0.442
Al 4c 0.809 0.000 0.303
Al 4c 0.751 0.171 0.760
Al 2a 0.000 0.841 0.000
Al 4c 0.750 0.837 0.741
Al 2a 0.000 0.178 0.000
Al 4c 0.940 0.508 0.941
Al 2b 0.000 0.341 0.500
Al 2b 0.000 0.672 0.500
O 4c 0.624 0.472 0.656
O 4c 0.713 0.002 0.862
O 4c 0.960 0.833 0.279
O 4c 0.957 0.689 0.786
O 4c 0.712 0.837 0.373
O 4c 0.710 0.678 0.874
O 4c 0.955 0.002 0.814
O 4c 0.796 0.001 0.648
O 4c 0.791 0.683 0.609
O 4c 0.794 0.824 0.098
O 4c 0.626 0.051 0.101
O 4c 0.958 0.334 0.785
O 4c 0.961 0.178 0.289
O 4c 0.962 0.508 0.305
K has 9 O at 2.69–3.12 Å; Gd has 8 O at 2.35–2.69 Å; Al has 4 or 6 O at 1.74–2.00 Å.
By those neighbours, the K polyhedra share corners with one another and form chains; no two Gd share an anion; the Al polyhedra share corners and edges with one another and form a three-dimensional network. All the bonds between cations and anions together form a three-dimensional network.

F2-2, an ordering of polymorph F2, as relaxed in r²SCAN+rVV10 with no U, in fractional coordinates:
Cm; a 9.692, b 25.963, c 4.845, α 90.0, β 120.0, γ 90.0
K 4b 0.286 0.750 0.160
Gd 2a 0.786 0.500 0.145
Gd 2a 0.286 0.500 0.173
Al 4b 0.619 0.683 0.494
Al 4b 0.619 0.433 0.494
Al 4b 0.452 0.619 0.826
Al 4b 0.786 0.378 0.160
Al 4b 0.119 0.684 0.493
Al 4b 0.119 0.433 0.492
Al 4b 0.953 0.620 0.827
Al 4b 0.286 0.378 0.159
O 4b 0.119 0.750 0.493
O 2a 0.618 0.500 0.517
O 4b 0.619 0.657 0.830
O 4b 0.799 0.424 0.859
O 4b 0.937 0.424 0.483
O 4b 0.788 0.657 0.494
O 4b 0.950 0.658 0.155
O 4b 0.624 0.425 0.136
O 2a 0.120 0.500 0.473
O 4b 0.119 0.658 0.829
O 4b 0.297 0.424 0.860
O 4b 0.435 0.424 0.483
O 4b 0.288 0.658 0.495
O 4b 0.451 0.657 0.155
O 4b 0.124 0.423 0.135
K has 9 O at 2.80–2.91 Å; Gd has 8 or 9 O at 2.45–2.94 Å (uncounted ones from 2.97); Al has 4 or 6 O at 1.72–1.96 Å.
By those neighbours, the K polyhedra share corners with one another and form sheets; the Gd polyhedra share corners with one another and form sheets; the Al polyhedra share corners and edges with one another and form a three-dimensional network. All the bonds between cations and anions together form a three-dimensional network.

A calculation below may use another cell or other axes, or relax the structure again.

## Magnetism of KGdAl8O14, polymorph F2

These runs look for the magnetic ground state. They fix a Hubbard U, try several fillings of the open shells, and go on to compare spin orders where there are any to compare.

Starting structure, polymorph F2 (state F2-1), from a relaxation in r²SCAN+rVV10 that didn't meet its tolerances
atoms  volume (Å³ an atom)
48     10.990

Our DFT code, linear response in r²SCAN+U, polymorph F2, in a first state, with U in = Gd 4.0 eV, cell repeated 2×1×1
Crystal: 96 atoms, lattice volume = 1055.061 Å³
Gd (atom 46 and its equivalents): n₀ = 7.0312, χ₀ = -0.0099 eV⁻¹, χ = -0.0097 eV⁻¹, U = 2.414 eV
Gd (atom 47 and its equivalents): n₀ = 7.0312, χ₀ = -0.0099 eV⁻¹, χ = -0.0097 eV⁻¹, U = 2.414 eV

Mean energy of the shell's filled levels (eV), polymorph F2, and the U at which r²SCAN+U meets HSE06: U in + (HSE06 − at U in) / (at U in + 1 − at U in)
element  measured from                      HSE06   at U in  at U in + 1  U (eV)
Gd       the mean of the filled O p levels  -2.964  -3.401   -3.937       3.18

Our DFT code, linear response in r²SCAN+U, polymorph F2, in the lowest state of the search below, with U in = Gd 3.18 eV, cell repeated 2×1×1
Crystal: 96 atoms, lattice volume = 1055.061 Å³
Gd (atom 46 and its equivalents): n₀ = 7.0352, χ₀ = -0.0117 eV⁻¹, χ = -0.0114 eV⁻¹, U = 2.743 eV
Gd (atom 47 and its equivalents): n₀ = 7.0352, χ₀ = -0.0117 eV⁻¹, χ = -0.0114 eV⁻¹, U = 2.743 eV

Mean energy of the shell's filled levels (eV), polymorph F2, and the U at which r²SCAN+U meets HSE06: U in + (HSE06 − at U in) / (at U in + 1 − at U in)
element  measured from                      HSE06   at U in  at U in + 1  U (eV)
Gd       the mean of the filled O p levels  -2.964  -2.958   -3.498       3.19

U by element, polymorph F2. The U used comes from the state before the last search, as the mean over that element's sites, and the last column is how far it moves when recalculated in that search's lowest state
element  U used (eV)  from              change (eV)
Gd       3.18         matched to HSE06  0.01

Occupation-matrix control in r²SCAN+U, polymorph F2, Gd with 7 electrons: 1 of 1 starts converged (its two orbital bases give 1 distinct high-spin filling), and the lowest 1 are listed
start                                              above lowest (eV an ion)  gap (eV)  moments (μB)
↑ x3 y3 z3 x(y2-z2) y(z2-x2) z(x2-y2) xyz, ↓ none  0.0000                    4.67      Gd +6.91,+6.91

Our DFT code, U-ramping in r²SCAN+U, polymorph F2 (some columns)
ramp step   1: up U = 0.0000 eV  F+E_penalty+E_count = -46426.63725918 eV  (n_scf = 29, accepted)
ramp step   2: up U = 0.2500 eV  F+E_penalty+E_count = -46426.62075371 eV  (n_scf = 10, accepted)
ramp step   3: up U = 0.5000 eV  F+E_penalty+E_count = -46426.60485771 eV  (n_scf = 10, accepted)
ramp step   4: up U = 1.0000 eV  F+E_penalty+E_count = -46426.57477192 eV  (n_scf = 10, accepted)
ramp step   5: up U = 1.5000 eV  F+E_penalty+E_count = -46426.54677379 eV  (n_scf = 10, accepted)
ramp step   6: up U = 2.2500 eV  F+E_penalty+E_count = -46426.50825254 eV  (n_scf = 11, accepted)
ramp step   7: up U = 3.0000 eV  F+E_penalty+E_count = -46426.47338259 eV  (n_scf = 10, accepted)
ramp step   8: up U = 3.1800 eV  F+E_penalty+E_count = -46426.46550001 eV  (n_scf = 8, accepted)

The routes to the ground state at that U, polymorph F2. Each is named for its start, which the run is free to leave. The fillings tried have the nominal charge's count of electrons, or one within an electron of it. Where none of them beat the state that the search began with, an element's lowest filling is that state's
route                          E (eV)       gap (eV)  moments (μB)
lowest of all                  -46426.4655  4.67      Gd +6.91,+6.91
each element's lowest filling  -46426.4655  4.671     Gd +6.91,+6.91
Our code's search              -46426.4655  4.67      Gd +6.91,+6.91
U-ramping                      -46426.4655  4.67      Gd +6.91,+6.91

The state that goes on, after relaxation of the cell and atoms in r²SCAN+U+D4, polymorph F2
state      atoms  volume (Å³ an atom)  space group  E (eV)        gap (eV)  moments (μB)
filling 1  48     10.997               C2           -46430.63869  4.668     Gd +6.91,+6.91

The primitive cell to which the supercells and wavevectors below refer, and its spins, polymorph F2
a =   0.8723  -0.0002  -4.7597  (Å; length 4.839)
b =   0.0004  -8.3877  -0.0002  (Å; length 8.388)
c = -13.2224  -4.1933   0.0009  (Å; length 13.871)
element  fractional position   moment (μB)
Gd       0.8892 0.2942 0.7500  +6.91
Gd       0.1112 0.0444 0.2498  +6.92

Collinear spin orders in r²SCAN+U, polymorph F2: the lowest 14 of 15, each against parallel spins in its own supercell (rows of the matrix on the primitive cell)
supercell    spins  above parallel (meV a primitive cell)  gap (eV)
100/010/001  ud     -0.027                                 4.64
100/010/002  uddu   -0.021                                 4.64
100/011/002  uudd   -0.017                                 4.63
100/011/002  uuud   -0.014                                 4.62
100/010/002  uuud   -0.014                                 4.63
100/011/002  uddu   -0.009                                 4.63
100/010/002  uudd   -0.006                                 4.64
101/010/002  uuud   0.007                                  4.63
101/011/002  uuud   0.007                                  4.62
200/010/001  uddu   0.010                                  4.64
101/011/002  uudd   0.020                                  4.63
101/010/002  uddu   0.024                                  4.64
101/010/002  uudd   0.030                                  4.64
101/011/002  uddu   0.034                                  4.63

The order that is called the lowest from here on, polymorph F2
ud in 100/010/001

Heisenberg fit, E = −Σ J s·s′ over pairs of unit spins within 8.74 Å, polymorph F2: 15 orders, rms energy 0.022 meV, rms miss of an order that is left out 0.001 meV
pair   distance (Å)  pairs a cell  J (meV)  error (meV)
Gd–Gd  4.84–4.84     2             0.010    0.000
Gd–Gd  6.50–6.50     1             0.002    0.000
Gd–Gd  8.03–8.03     1             0.000    0.000
Gd–Gd  8.07–8.07     2             -0.000   0.000
Gd–Gd  8.16–8.17     3             -0.005   0.000
Gd–Gd  8.39–8.39     2             0.000    0.000

Our DFT code, HSE06, polymorph F2, the lowest order, run in supercell 100/010/002
Crystal: 96 atoms, lattice volume = 1055.753 Å³
Magnetization: 0.0000 μB (270.0000 up, 270.0000 down)
Absolute magnetization: 28.3928 μB (∫|ρ↑−ρ↓|, with the PAW one-centre terms)
E sigma→0 (E₀):  -92623.564161 eV

Our DFT code, HSE06, polymorph F2, a rival (uddu in 100/010/002), run in supercell 100/010/002
Crystal: 96 atoms, lattice volume = 1055.753 Å³
Magnetization: 0.0000 μB (270.0000 up, 270.0000 down)
Absolute magnetization: 28.3928 μB (∫|ρ↑−ρ↓|, with the PAW one-centre terms)
E sigma→0 (E₀):  -92623.564160 eV

That rival above the lowest order, polymorph F2. It is the closest among the orders that fit one supercell with the lowest, kept their moments before the hybrid and differ from it in the fitted pairs' alignments. The hybrid's difference is rounded to a hundredth of a meV
functional  meV a primitive cell
r²SCAN+U    0.006
HSE06       0.000

No Monte Carlo for polymorph F2, as the fit doesn't determine the couplings: the orders' rms energy is under a tenth of a meV
range of the orders' energies, a spin, over k_B (K): 0.415

The lowest order after its own relaxation in r²SCAN+U+D4, polymorph F2
state         atoms  volume (Å³ an atom)  space group  E (eV)        gap (eV)  moments (μB)
lowest order  48     10.997               C2           -46430.63872  4.685     Gd +6.91,-6.91



Our DFT code, the lowest of the runs with spin–orbit coupling, polymorph F2. Fully relativistic potentials give this energy a zero of its own
Magnetization: |M| = 0.0000 μB,  M = (+0.0000, +0.0000, -0.0000) μB
E sigma→0 (E₀):  -46384.516267 eV
--- Hubbard shell moments (per corrected site; Tr N in electrons; μ in μ_B) ---
  shell 0 (Gd): Tr N=7.0349  μ_S=(+6.8258, +0.0326, +1.2097)  μ_L=(+0.0139, +0.0000, +0.0026)  μ=(+6.8397, +0.0326, +1.2123)
  shell 1 (Gd): Tr N=7.0349  μ_S=(-6.8258, -0.0326, -1.2097)  μ_L=(-0.0139, -0.0001, -0.0026)  μ=(-6.8397, -0.0327, -1.2123)

Our DFT code, high-frequency dielectric tensor by linear response in HSE06, polymorph F2, and the hybrid's share of exact exchange
  2.953   -0.003    0.015
 -0.003    2.876   -0.000
  0.015   -0.000    2.868
3 / trace = 3 / 8.697 = 0.345
Our DFT code warned that the k-mesh looks too coarse for this response.

On the structure relaxed in r2SCAN+EpsX+D4, polymorph F2 (48 atoms, C2, 10.71 Å³ an atom). The gaps are between the points of a coarse k-mesh, and so are upper limits
method and order                E (eV)        gap (eV)  net moment (μB)  moments (μB)
r2SCAN+EpsX+D4, lowest order    -46410.12583  8.102     0.0              Gd +6.93,-6.93
r2SCAN+EpsX+D4, parallel spins  -46410.12582  8.021     14.0             Gd +6.93,+6.93
HSE06+D4, lowest order          -46321.56042  6.149     0.0              Gd +6.90,-6.90

The lowest order's own cell after that relaxation, and its moments over 0.3 μB, polymorph F2
a =   0.8643   0.0000  -4.7156  (Å; length 4.794)
b =  -0.0001  -8.3099  -0.0000  (Å; length 8.310)
c = -13.1185  -4.1551  -0.0023  (Å; length 13.761)
element  fractional position   moment (μB)
Gd       0.8863 0.2938 0.7500  +6.93
Gd       0.1140 0.0439 0.2497  -6.93

### Limits

An order is the lowest only among the collinear ones that were tried, and on the one state of the open shells that they started from. Any temperature is for classical spins with fitted couplings. For an open f shell that isn't half filled, those leave out the shell's large anisotropy, and the temperature is no prediction.

## Charges and bonding of KGdAl8O14 in polymorph F2

Values are for ordering F2-1 (C2) alone. It stands for 90% of this polymorph's weight at 300 K, which includes any orderings that have no DFT of their own.

Bader's analysis divides space at the surfaces across which the electron density has no gradient, so that each nucleus has a basin. The basins were found in the density of all electrons, rebuilt from the projector-augmented waves, with the weights of Yu and Trinkle in critic2. The smooth valence density was then added up in them, since a grid can't resolve the cusps at the nuclei.

The cell has 48 atoms, and these vectors in Å, which fix the axes x, y and z and all fractional coordinates: a₁ = (0.8711, 0.0000, -4.7577); a₂ = (0.0000, -8.3865, 0.0000); a₃ = (-13.2208, 4.1933, -0.0019). The density is that of r²SCAN+rVV10 in VASP at 600 eV, on a 4×2×2 mesh of k-points, and is tabulated on a grid of 90×144×240 points. A Hubbard U − J of 4.4 eV on the f shell of Gd is added, as calculated in VASP for this composition, from linear response, and the structure is kept as it was relaxed, without a U and with the relaxation's own spins. The spins are in the lowest collinear order that was found for a cell of 48 atoms, with opposed sublattices.

```
       N       E                     dE             d eps       ncg     rms          rms(c)
DAV:   1     0.469789434394E+04    0.46979E+04   -0.12222E+05  8928   0.190E+03
DAV:   2     0.385838761590E+03   -0.43121E+04   -0.39777E+04 11936   0.870E+02
DAV:   3    -0.543042693708E+03   -0.92888E+03   -0.88240E+03 12848   0.350E+02
DAV:   4    -0.632651445316E+03   -0.89609E+02   -0.87900E+02 14624   0.122E+02
DAV:   5    -0.637426515317E+03   -0.47751E+01   -0.47231E+01 15688   0.321E+01
DAV:   6    -0.637680671041E+03   -0.25416E+00   -0.25295E+00 15248   0.694E+00    0.800E+01
DAV:   7    -0.532421161073E+03    0.10526E+03   -0.43872E+01 13864   0.240E+01    0.525E+01
DAV:   8    -0.523950959396E+03    0.84702E+01   -0.25425E+01 16056   0.482E+01    0.370E+01
DAV:   9    -0.521947823580E+03    0.20031E+01   -0.22310E+01 15624   0.315E+01    0.597E+01
DAV:  10    -0.522538309525E+03   -0.59049E+00   -0.28572E+00 13168   0.818E+00    0.106E+02
DAV:  11    -0.522344726778E+03    0.19358E+00   -0.12050E+00 15704   0.887E+00    0.913E+01
DAV:  12    -0.522404801238E+03   -0.60074E-01   -0.12311E+00 13248   0.703E+00    0.597E+01
DAV:  13    -0.522423081303E+03   -0.18280E-01   -0.45725E-01 13344   0.375E+00    0.582E+01
DAV:  14    -0.522421624658E+03    0.14566E-02   -0.55731E-02 17416   0.886E-01    0.565E+01
DAV:  15    -0.522418026927E+03    0.35977E-02   -0.90053E-03 15128   0.504E-01    0.509E+01
DAV:  16    -0.522376105252E+03    0.41922E-01   -0.11989E-01 15200   0.249E+00    0.272E+01
DAV:  17    -0.522374169567E+03    0.19357E-02   -0.22336E-02 14728   0.770E-01    0.171E+01
DAV:  18    -0.522371866243E+03    0.23033E-02   -0.83021E-03 16720   0.452E-01    0.133E+01
DAV:  19    -0.522371360423E+03    0.50582E-03   -0.21453E-03 13976   0.330E-01    0.562E+00
DAV:  20    -0.522370727701E+03    0.63272E-03   -0.55570E-03 14800   0.540E-01    0.196E+00
DAV:  21    -0.522370882255E+03   -0.15455E-03   -0.95393E-04 12960   0.137E-01    0.225E+00
DAV:  22    -0.522370840310E+03    0.41946E-04   -0.27923E-04 15056   0.143E-01    0.279E-01
DAV:  23    -0.522370846373E+03   -0.60631E-05   -0.90054E-05 11552   0.456E-02
   1 F= -.52237085E+03 E0= -.52237085E+03  d E =-.246275E-11  mag=     0.0000
```

This is critic2's table, with the atoms in order of atomic number. Volumes are in bohr³, each of 0.14818 Å³. The last column has the valence electrons in each basin, and the columns cp, ncp and mult, which label the sites, aren't used. Nor are Pop and Lap, the sums of the whole density and its Laplacian, which the cusps spoil.

```
* Integrated atomic properties
# Integrable properties 1 to 4
# Id   cp   ncp   Name  Z   mult     Volume            Pop             Lap          electrons
  1    1    1      O    8   --   1.14440251E+02  9.65535009E+00 -3.01368579E-01  7.61047385E+00
  2    2    1      O    8   --   1.14465489E+02  9.65773357E+00  2.82745456E-01  7.61048384E+00
  3    3    2      O    8   --   9.11142707E+01  9.69450435E+00 -1.11158119E-01  7.66093801E+00
  4    4    3      O    8   --   8.85762107E+01  9.71588229E+00  6.07875492E-01  7.64967140E+00
  5    5    4      O    8   --   9.23670012E+01  9.68352942E+00  3.68902126E+00  7.64429888E+00
  6    6    5      O    8   --   9.99852106E+01  9.69563299E+00 -2.10302235E-01  7.66355752E+00
  7    7    6      O    8   --   9.60447505E+01  9.70677700E+00 -4.15606550E-01  7.65977585E+00
  8    8    7      O    8   --   9.70432973E+01  9.66924357E+00  1.54842175E-01  7.64521731E+00
  9    9    8      O    8   --   9.96822266E+01  9.67167568E+00  2.91743956E-01  7.64715091E+00
  10   10   4      O    8   --   9.24413701E+01  9.66048490E+00 -3.47878846E-01  7.64650644E+00
  11   11   3      O    8   --   8.79933736E+01  9.68090773E+00  3.87783198E-01  7.64559965E+00
  12   12   9      O    8   --   9.18921991E+01  9.67381472E+00 -1.99687622E-01  7.64749556E+00
  13   13   10     O    8   --   8.84208671E+01  9.72203157E+00  1.31508632E+00  7.63553348E+00
  14   14   7      O    8   --   9.76766037E+01  9.66196960E+00 -2.67810737E+00  7.64660171E+00
  15   15   11     O    8   --   1.14571055E+02  9.62371917E+00 -5.15606472E-01  7.59580169E+00
  16   16   11     O    8   --   1.14617787E+02  9.62864920E+00  3.07203615E-01  7.59608955E+00
  17   17   8      O    8   --   9.91228737E+01  9.65827824E+00  1.32239609E-01  7.64630551E+00
  18   18   12     O    8   --   1.00649949E+02  9.71187109E+00  3.07307387E-01  7.66165224E+00
  19   19   13     O    8   --   9.58771724E+01  9.69474990E+00 -4.94224367E-01  7.65953589E+00
  20   20   10     O    8   --   8.90013398E+01  9.66750968E+00  3.88778135E-01  7.63982273E+00
  21   21   9      O    8   --   9.17868787E+01  9.66650745E+00  9.05994859E-02  7.64500974E+00
  22   22   14     O    8   --   9.29653414E+01  9.67320665E+00  1.87533981E-01  7.65820768E+00
  23   23   2      O    8   --   9.14257572E+01  9.68128205E+00 -4.05423381E-02  7.66215435E+00
  24   24   13     O    8   --   9.60764283E+01  9.69035882E+00  3.39779874E-01  7.66124985E+00
  25   25   12     O    8   --   1.00114514E+02  9.70995705E+00  4.55607630E-01  7.65977399E+00
  26   26   6      O    8   --   9.62595913E+01  9.68760855E+00 -2.49041961E-01  7.66177912E+00
  27   27   5      O    8   --   9.94298301E+01  9.69718437E+00  2.56039944E-01  7.66136673E+00
  28   28   14     O    8   --   9.32877279E+01  9.67151655E+00 -3.88626188E-01  7.65913651E+00
  29   29   15     Al   13  --   2.42913477E+01  1.04957843E+01  7.47667940E-01  5.29168603E-01
  30   30   16     Al   13  --   2.41108921E+01  1.04199783E+01  1.85238003E-02  5.29414641E-01
  31   31   17     Al   13  --   2.43749118E+01  1.03448331E+01 -1.59706815E-01  5.32466872E-01
  32   32   16     Al   13  --   2.43308965E+01  1.04152692E+01  5.49612975E-01  5.32044917E-01
  33   33   18     Al   13  --   2.20879547E+01  1.03149624E+01  1.15142855E-01  4.78149710E-01
  34   34   19     Al   13  --   2.08865553E+01  1.10333192E+01 -9.16763732E-01  4.87284427E-01
  35   35   20     Al   13  --   2.10835488E+01  1.03482754E+01 -9.09350103E-02  4.85278985E-01
  36   36   21     Al   13  --   2.22068545E+01  1.04723922E+01 -2.86764905E-01  4.79336399E-01
  37   37   17     Al   13  --   2.41841821E+01  1.03415581E+01 -2.27848336E-01  5.29992311E-01
  38   38   22     Al   13  --   2.45361267E+01  1.03331379E+01  1.41641032E-01  5.30427404E-01
  39   39   15     Al   13  --   2.39972991E+01  1.04739166E+01 -2.21178783E-01  5.25953821E-01
  40   40   22     Al   13  --   2.42503313E+01  1.03749993E+01 -1.50013596E-01  5.27440708E-01
  41   41   18     Al   13  --   2.20979819E+01  1.02807973E+01  3.31732565E-03  4.78625458E-01
  42   42   23     Al   13  --   2.13883293E+01  1.09244003E+01 -1.27806380E+00  4.83430754E-01
  43   43   20     Al   13  --   2.10724419E+01  1.03512883E+01  1.05787898E-01  4.84946123E-01
  44   44   24     Al   13  --   2.19080423E+01  1.06405378E+01 -2.93264058E-01  4.78315221E-01
  45   45   25     K    19  --   1.22874970E+02  1.78645150E+01  5.37002886E-01  8.15834150E+00
  46   46   25     K    19  --   1.22858167E+02  1.78691216E+01  4.77852800E-01  8.15830535E+00
  47   47   26     Gd   64  --   1.10025601E+02  6.03688225E+01  2.31766378E+00  1.57548031E+01
  48   48   26     Gd   64  --   1.10057710E+02  6.03814310E+01 -4.63171113E+00  1.57550851E+01
------------------------------------------------------------------------------------------------
  Sum                            3.55995351E+03  5.95061276E+02 -2.26840768E-12  2.70000001E+02
```

critic2 took 15.5 s, reading the grids included, with 16 threads (AMD EPYC).

The basins hold 270.000 of the cell's 270 valence electrons, and fill 527.53 of its 527.53 Å³. An atom's charge is the valence count that the calculation gives it, less the electrons N in its basin. Its radius is that of a sphere of the basin's volume.

The moments are sums of VASP's spin density in soft-edged spheres round the atoms, as large as can be without overlapping (radii Gd 1.06 Å). They miss the spin between the spheres, so they can lie below VASP's projected moments.

| Site | Atoms | Fractional position | Valence | N | Charge (e) | Volume (Å³) | Radius (Å) | Moment in a sphere (μB) |
| --- | --- | --- | --- | --- | --- | --- | --- | --- |
| K | 2 | 0.374 0.532 0.750 | 9 | 8.158 | +0.842 | 18.21 | 1.63 | 0.00, 0.00 |
| Gd | 2 | 0.889 0.045 0.750 | 18 | 15.755 | +2.245 | 16.31 | 1.57 | +6.93, -6.93 |
| Al1 | 2 | 0.816 0.298 0.617 | 3 | 0.528 | +2.472 | 3.58 | 0.95 | 0.00, 0.00 |
| Al2 | 2 | 0.558 0.052 0.117 | 3 | 0.531 | +2.469 | 3.59 | 0.95 | 0.00, 0.00 |
| Al3 | 2 | 0.697 0.190 0.381 | 3 | 0.531 | +2.469 | 3.60 | 0.95 | 0.00, 0.00 |
| Al4 | 2 | 0.240 0.078 0.498 | 3 | 0.478 | +2.522 | 3.27 | 0.92 | 0.00, 0.00 |
| Al5 | 1 | 0.000 0.159 0.000 | 3 | 0.487 | +2.513 | 3.10 | 0.90 | 0.00 |
| Al6 | 2 | 0.259 0.413 0.501 | 3 | 0.485 | +2.515 | 3.12 | 0.91 | 0.00, 0.00 |
| Al7 | 1 | 0.000 0.822 0.000 | 3 | 0.479 | +2.521 | 3.29 | 0.92 | 0.00 |
| Al8 | 2 | 0.059 0.552 0.119 | 3 | 0.529 | +2.471 | 3.61 | 0.95 | 0.00, 0.00 |
| Al9 | 1 | 0.500 0.659 0.000 | 3 | 0.483 | +2.517 | 3.17 | 0.91 | 0.00 |
| Al10 | 1 | 0.500 0.328 0.000 | 3 | 0.478 | +2.522 | 3.25 | 0.92 | 0.00 |
| O1 | 2 | 0.344 0.904 0.751 | 6 | 7.611 | -1.611 | 16.96 | 1.59 | -0.02, +0.02 |
| O2 | 2 | 0.138 0.285 0.574 | 6 | 7.662 | -1.662 | 13.52 | 1.48 | 0.00, 0.00 |
| O3 | 2 | 0.721 0.207 0.080 | 6 | 7.648 | -1.648 | 13.08 | 1.46 | +0.01, -0.01 |
| O4 | 2 | 0.214 0.354 0.086 | 6 | 7.645 | -1.645 | 13.69 | 1.48 | +0.01, -0.01 |
| O5 | 2 | 0.627 0.451 0.576 | 6 | 7.662 | -1.663 | 14.78 | 1.52 | 0.00, 0.00 |
| O6 | 2 | 0.126 0.612 0.580 | 6 | 7.661 | -1.661 | 14.25 | 1.50 | 0.00, 0.00 |
| O7 | 2 | 0.186 0.042 0.089 | 6 | 7.646 | -1.646 | 14.43 | 1.51 | +0.01, -0.01 |
| O8 | 2 | 0.352 0.203 0.407 | 6 | 7.647 | -1.647 | 14.73 | 1.52 | +0.01, -0.01 |
| O9 | 2 | 0.391 0.526 0.418 | 6 | 7.646 | -1.646 | 13.61 | 1.48 | +0.01, -0.01 |
| O10 | 2 | 0.902 0.382 0.412 | 6 | 7.638 | -1.638 | 13.15 | 1.46 | +0.01, -0.01 |
| O11 | 2 | 0.899 0.324 0.749 | 6 | 7.596 | -1.596 | 16.98 | 1.59 | -0.01, +0.01 |
| O12 | 2 | 0.215 0.708 0.084 | 6 | 7.661 | -1.661 | 14.88 | 1.53 | 0.00, 0.00 |
| O13 | 2 | 0.711 0.860 0.077 | 6 | 7.660 | -1.660 | 14.22 | 1.50 | 0.00, 0.00 |
| O14 | 2 | 0.695 0.531 0.076 | 6 | 7.659 | -1.659 | 13.80 | 1.49 | 0.00, 0.00 |

For an error bar the charges were found again in r²SCAN+U with lighter settings: 500 eV, a 2×2×1 mesh, a grid of 72×120×192 points and no rVV10.

```
* Integrated atomic properties
# Integrable properties 1 to 4
# Id   cp   ncp   Name  Z   mult     Volume            Pop             Lap          electrons
  1    1    1      O    8   --   1.14142627E+02  9.60599028E+00  1.34170871E+00  7.60837565E+00
  2    2    1      O    8   --   1.14084023E+02  9.60973687E+00  4.03738146E+00  7.60831548E+00
  3    3    2      O    8   --   9.10264166E+01  9.75913444E+00 -1.54298354E-01  7.65933687E+00
  4    4    3      O    8   --   8.84191400E+01  9.69433842E+00  9.13578403E-01  7.64716247E+00
  5    5    4      O    8   --   9.22686706E+01  9.62077789E+00 -2.62761131E+00  7.64240711E+00
  6    6    5      O    8   --   9.98167347E+01  9.69323245E+00  2.27660542E-01  7.66124297E+00
  7    7    6      O    8   --   9.60158032E+01  9.67109621E+00 -2.01490519E+00  7.65764024E+00
  8    8    7      O    8   --   9.70189438E+01  9.68944572E+00  1.15010660E+00  7.64338245E+00
  9    9    8      O    8   --   9.95509309E+01  9.65612757E+00 -5.20698137E-01  7.64534395E+00
  10   10   4      O    8   --   9.23600929E+01  9.64122942E+00  6.74196218E-01  7.64457868E+00
  11   11   3      O    8   --   8.78847472E+01  9.66336635E+00  1.25529998E+00  7.64337244E+00
  12   12   9      O    8   --   9.17626337E+01  9.71879716E+00  1.97395524E-01  7.64518680E+00
  13   13   10     O    8   --   8.83202590E+01  9.72806213E+00 -1.15481890E+00  7.63353229E+00
  14   14   7      O    8   --   9.74962504E+01  9.64056872E+00  4.41549372E+00  7.64454315E+00
  15   15   11     O    8   --   1.14380978E+02  9.65591296E+00  3.35539453E+00  7.59420704E+00
  16   16   11     O    8   --   1.14436976E+02  9.65784037E+00  4.13644493E+00  7.59436960E+00
  17   17   8      O    8   --   9.90669017E+01  9.63644237E+00  2.77965190E-02  7.64458255E+00
  18   18   12     O    8   --   1.00528034E+02  9.70388167E+00 -6.07271365E-02  7.65931374E+00
  19   19   13     O    8   --   9.59075683E+01  9.69476430E+00  2.95982207E+00  7.65753512E+00
  20   20   10     O    8   --   8.88423959E+01  9.67393347E+00  1.10524797E-01  7.63741900E+00
  21   21   9      O    8   --   9.16747191E+01  9.71980748E+00  1.63735971E-01  7.64290043E+00
  22   22   14     O    8   --   9.28442210E+01  9.68910686E+00  4.00282157E-01  7.65592662E+00
  23   23   2      O    8   --   9.13018793E+01  9.69232232E+00 -2.35935468E+00  7.66038867E+00
  24   24   13     O    8   --   9.60593499E+01  9.74006155E+00  1.95908073E-01  7.65919257E+00
  25   25   12     O    8   --   1.00075865E+02  9.70206668E+00  1.10277671E+00  7.65759716E+00
  26   26   6      O    8   --   9.62089327E+01  9.71776705E+00  7.89816586E-01  7.65953359E+00
  27   27   5      O    8   --   9.93814683E+01  9.70009010E+00  2.68295371E-01  7.65926492E+00
  28   28   14     O    8   --   9.31418063E+01  9.66825197E+00  2.85570003E+00  7.65683886E+00
  29   29   15     Al   13  --   2.45035009E+01  1.03298520E+01 -1.46211008E-01  5.33422713E-01
  30   30   16     Al   13  --   2.43540925E+01  1.03446725E+01  2.27868797E-01  5.34289820E-01
  31   31   17     Al   13  --   2.45901170E+01  1.06298399E+01 -1.39020382E+00  5.36740688E-01
  32   32   16     Al   13  --   2.45511185E+01  1.03552051E+01 -2.06660238E-02  5.36495482E-01
  33   33   18     Al   13  --   2.22556011E+01  1.01880455E+01 -1.89038814E-01  4.81611806E-01
  34   34   19     Al   13  --   2.09989242E+01  1.18303175E+01 -2.47589793E+00  4.89998419E-01
  35   35   20     Al   13  --   2.12177315E+01  1.02228021E+01 -3.35567375E-01  4.88398856E-01
  36   36   21     Al   13  --   2.23682056E+01  1.05679217E+01 -1.01506693E-02  4.82621247E-01
  37   37   17     Al   13  --   2.44166408E+01  1.07259233E+01  7.14115361E-01  5.34623962E-01
  38   38   22     Al   13  --   2.47727786E+01  1.05878506E+01 -1.50492899E+00  5.35067264E-01
  39   39   15     Al   13  --   2.42419482E+01  1.02821440E+01  2.42270424E-01  5.30774264E-01
  40   40   22     Al   13  --   2.45173604E+01  1.06816487E+01 -3.54096856E-02  5.32464377E-01
  41   41   18     Al   13  --   2.22629709E+01  1.01744834E+01  2.44514339E-01  4.81977377E-01
  42   42   23     Al   13  --   2.15460869E+01  1.20601803E+01 -8.93210749E-01  4.86922608E-01
  43   43   20     Al   13  --   2.12078116E+01  1.02206248E+01 -2.84172258E-01  4.88114284E-01
  44   44   24     Al   13  --   2.20770287E+01  1.05416181E+01  3.24460945E-01  4.81824240E-01
  45   45   25     K    19  --   1.22981306E+02  2.01029923E+01 -4.95929827E+00  8.15715016E+00
  46   46   25     K    19  --   1.22947458E+02  2.01094905E+01 -4.76277777E+00  8.15710262E+00
  47   47   26     Gd   64  --   1.10058997E+02  6.17079879E+01 -7.51994315E+00  1.57533224E+01
  48   48   26     Gd   64  --   1.10065463E+02  6.17311475E+01  1.08734143E+00  1.57535883E+01
------------------------------------------------------------------------------------------------
  Sum                            3.55995351E+03  6.04438900E+02 -6.74593714E-12  2.70000001E+02
```

critic2 took 4.4 s, reading the grids included, with 16 threads (AMD EPYC).

Then they were found with those settings in the hybrid HSE06, with no U.

```
       N       E                     dE             d eps       ncg     rms          rms(c)
DAV:   1    -0.465956555066E+03   -0.46596E+03   -0.63348E+00  3368   0.110E+01    0.639E+01
DAV:   2    -0.466016337838E+03   -0.59783E-01   -0.67831E-01  4692   0.405E+00    0.527E+01
DAV:   3    -0.466002396502E+03    0.13941E-01   -0.92570E-02  4224   0.142E+00    0.370E+01
DAV:   4    -0.465998942044E+03    0.34545E-02   -0.22380E-02  3792   0.616E-01    0.274E+01
DAV:   5    -0.465996926279E+03    0.20158E-02   -0.31864E-03  2148   0.248E-01    0.204E+01
DAV:   6    -0.465995674548E+03    0.12517E-02   -0.15792E-03  1960   0.214E-01    0.153E+01
DAV:   7    -0.465995024051E+03    0.65050E-03   -0.99396E-04  1808   0.195E-01    0.114E+01
DAV:   8    -0.465994712896E+03    0.31116E-03   -0.86960E-04  1620   0.186E-01    0.855E+00
DAV:   9    -0.465994584999E+03    0.12790E-03   -0.74349E-04  1552   0.176E-01    0.638E+00
DAV:  10    -0.465994551763E+03    0.33236E-04   -0.66352E-04  1564   0.164E-01    0.475E+00
DAV:  11    -0.465994562227E+03   -0.10464E-04   -0.54907E-04  1472   0.150E-01    0.353E+00
DAV:  12    -0.465994588733E+03   -0.26506E-04   -0.43788E-04  1436   0.133E-01    0.261E+00
DAV:  13    -0.465994617893E+03   -0.29161E-04   -0.33976E-04  1376   0.119E-01    0.192E+00
DAV:  14    -0.465994644308E+03   -0.26415E-04   -0.25924E-04  1372   0.102E-01
   1 F= -.46599464E+03 E0= -.46599464E+03  d E =-.995322E-31  mag=     0.0000
```

```
* Integrated atomic properties
# Integrable properties 1 to 4
# Id   cp   ncp   Name  Z   mult     Volume            Pop             Lap          electrons
  1    1    1      O    8   --   1.14120617E+02  9.60670539E+00  1.08280436E+00  7.60991349E+00
  2    2    1      O    8   --   1.14073691E+02  9.61048208E+00  3.94435719E+00  7.60988063E+00
  3    3    2      O    8   --   9.09174314E+01  9.75358749E+00 -5.90361349E-02  7.65390470E+00
  4    4    3      O    8   --   8.83848630E+01  9.69120317E+00  8.31239996E-01  7.64452026E+00
  5    5    4      O    8   --   9.22372645E+01  9.61783465E+00 -2.60419455E+00  7.63985754E+00
  6    6    5      O    8   --   9.96889040E+01  9.68761950E+00  1.94797998E-01  7.65579486E+00
  7    7    6      O    8   --   9.58453768E+01  9.66549134E+00 -1.36131703E+00  7.65223190E+00
  8    8    7      O    8   --   9.69871646E+01  9.68652499E+00  9.25985101E-01  7.64097664E+00
  9    9    8      O    8   --   9.95041354E+01  9.65360630E+00 -4.00399467E-01  7.64310027E+00
  10   10   4      O    8   --   9.23458272E+01  9.63848293E+00  5.41358310E-01  7.64222757E+00
  11   11   3      O    8   --   8.78418363E+01  9.66010585E+00  1.24964995E+00  7.64059381E+00
  12   12   9      O    8   --   9.17239182E+01  9.71571627E+00  1.88911644E-01  7.64228336E+00
  13   13   10     O    8   --   8.82721762E+01  9.72553075E+00 -1.22929066E+00  7.63126226E+00
  14   14   7      O    8   --   9.74837816E+01  9.63754929E+00  4.66021168E+00  7.64202459E+00
  15   15   11     O    8   --   1.14403609E+02  9.65657023E+00  3.35116699E+00  7.59570787E+00
  16   16   11     O    8   --   1.14474410E+02  9.65850940E+00  4.30538726E+00  7.59588811E+00
  17   17   8      O    8   --   9.90395026E+01  9.63404021E+00 -4.80869604E-02  7.64244516E+00
  18   18   12     O    8   --   1.00403472E+02  9.69859490E+00  6.06667406E-02  7.65425769E+00
  19   19   13     O    8   --   9.57588292E+01  9.68923021E+00  3.18493638E+00  7.65233997E+00
  20   20   10     O    8   --   8.88132359E+01  9.67149321E+00  1.37320497E-01  7.63522037E+00
  21   21   9      O    8   --   9.16314777E+01  9.71658728E+00  1.32027143E-01  7.63986409E+00
  22   22   14     O    8   --   9.27186619E+01  9.68358922E+00  5.50173401E-01  7.65059171E+00
  23   23   2      O    8   --   9.11959915E+01  9.68679657E+00 -2.61076353E+00  7.65495452E+00
  24   24   13     O    8   --   9.60314156E+01  9.73464262E+00 -8.10144432E-01  7.65412548E+00
  25   25   12     O    8   --   9.99728419E+01  9.69671766E+00  1.29054653E+00  7.65247576E+00
  26   26   6      O    8   --   9.61881829E+01  9.71228038E+00  4.28357899E-01  7.65425677E+00
  27   27   5      O    8   --   9.93133065E+01  9.69447720E+00  1.68788679E-01  7.65381622E+00
  28   28   14     O    8   --   9.30285247E+01  9.66271801E+00  2.79948071E+00  7.65147784E+00
  29   29   15     Al   13  --   2.46308844E+01  1.03395114E+01 -1.40824915E-01  5.42418790E-01
  30   30   16     Al   13  --   2.44655201E+01  1.03541037E+01  2.37519672E-01  5.43119200E-01
  31   31   17     Al   13  --   2.46988906E+01  1.06391772E+01 -1.36898766E+00  5.45454122E-01
  32   32   16     Al   13  --   2.46654136E+01  1.03646377E+01 -1.60668755E-02  5.45326112E-01
  33   33   18     Al   13  --   2.23733633E+01  1.01997404E+01 -1.80389464E-01  4.92590040E-01
  34   34   19     Al   13  --   2.10907958E+01  1.18419742E+01 -2.50930158E+00  5.00996576E-01
  35   35   20     Al   13  --   2.13151602E+01  1.02344801E+01 -3.12485198E-01  4.99381672E-01
  36   36   21     Al   13  --   2.24879811E+01  1.05796679E+01 -4.08570004E-03  4.93681295E-01
  37   37   17     Al   13  --   2.45246514E+01  1.07352985E+01  7.10591667E-01  5.43370355E-01
  38   38   22     Al   13  --   2.48963712E+01  1.05973676E+01 -1.48063974E+00  5.43950051E-01
  39   39   15     Al   13  --   2.43656045E+01  1.02918238E+01  2.46114794E-01  5.39790808E-01
  40   40   22     Al   13  --   2.46365078E+01  1.06911664E+01 -2.39820950E-02  5.41347776E-01
  41   41   18     Al   13  --   2.23804869E+01  1.01861926E+01  2.31045540E-01  4.92969756E-01
  42   42   23     Al   13  --   2.16536418E+01  1.20720560E+01 -8.55091182E-01  4.98059800E-01
  43   43   20     Al   13  --   2.13053698E+01  1.02323013E+01 -2.83757234E-01  4.99095245E-01
  44   44   24     Al   13  --   2.21944537E+01  1.05533931E+01  3.40516495E-01  4.92893731E-01
  45   45   25     K    19  --   1.23361007E+02  2.00976588E+01 -4.95881845E+00  8.15248784E+00
  46   46   25     K    19  --   1.23305429E+02  2.01040739E+01 -4.46393848E+00  8.15235631E+00
  47   47   26     Gd   64  --   1.09595352E+02  6.16774950E+01 -7.30686160E+00  1.57222228E+01
  48   48   26     Gd   64  --   1.09606179E+02  6.17006730E+01  1.23450632E+00  1.57224956E+01
------------------------------------------------------------------------------------------------
  Sum                            3.55995351E+03  6.04439480E+02 -6.89670543E-12  2.70000001E+02
```

The error bar is the root of the sum of the squares of the two changes in each element's mean. It covers the settings and the choice between these two functionals, and not the choice of how to divide space.

| Element | First run (e) | Lighter settings (e) | HSE06 (e) | ± |
| --- | --- | --- | --- | --- |
| K | +0.842 | +0.843 | +0.848 | 0.005 |
| Gd | +2.245 | +2.247 | +2.278 | 0.031 |
| Al | +2.494 | +2.490 | +2.480 | 0.011 |
| O | -1.646 | -1.644 | -1.641 | 0.004 |

Hirshfeld's rule divides space otherwise. It shares the density at each point among the atoms in proportion to their free, neutral densities, and usually gives smaller charges. Here it was applied to the smooth valence density of the first run.

```
* Integrated atomic properties
# Integrable properties 1 to 4
# Id   cp   ncp   Name  Z   mult     Volume            Pop             Lap          electrons
  1    1    1      O    8   --   5.43834063E+01  8.36029330E+00 -3.05895873E+00  6.29743570E+00
  2    2    1      O    8   --   5.43834074E+01  8.36263539E+00 -3.05928003E+00  6.29743279E+00
  3    3    2      O    8   --   4.93935740E+01  8.34365361E+00 -3.17742474E+00  6.29060815E+00
  4    4    3      O    8   --   4.76158380E+01  8.35195241E+00 -3.27541655E+00  6.26914522E+00
  5    5    4      O    8   --   4.85778025E+01  8.32751706E+00 -3.27481574E+00  6.27379415E+00
  6    6    5      O    8   --   5.11422953E+01  8.33562232E+00 -3.19153488E+00  6.28570264E+00
  7    7    6      O    8   --   5.07213829E+01  8.35856934E+00 -3.17221517E+00  6.29402281E+00
  8    8    7      O    8   --   4.99727150E+01  8.31208095E+00 -3.25878033E+00  6.27436135E+00
  9    9    8      O    8   --   5.03678664E+01  8.31464773E+00 -3.25716031E+00  6.27679934E+00
  10   10   4      O    8   --   4.85778053E+01  8.30233923E+00 -3.27401094E+00  6.27379219E+00
  11   11   3      O    8   --   4.76158416E+01  8.32097897E+00 -3.27390636E+00  6.26914231E+00
  12   12   9      O    8   --   4.86517483E+01  8.31352296E+00 -3.26610490E+00  6.27162243E+00
  13   13   10     O    8   --   4.78204335E+01  8.37540929E+00 -3.27493714E+00  6.27490080E+00
  14   14   7      O    8   --   4.99727077E+01  8.30339570E+00 -3.25856145E+00  6.27436002E+00
  15   15   11     O    8   --   5.52088942E+01  8.35827801E+00 -3.00874639E+00  6.31315107E+00
  16   16   11     O    8   --   5.52088911E+01  8.36290688E+00 -3.00906828E+00  6.31314734E+00
  17   17   8      O    8   --   5.03678154E+01  8.30209968E+00 -3.25658531E+00  6.27680170E+00
  18   18   12     O    8   --   5.17025344E+01  8.36557269E+00 -3.16211295E+00  6.29898451E+00
  19   19   13     O    8   --   5.05467984E+01  8.34416243E+00 -3.17252577E+00  6.29100336E+00
  20   20   10     O    8   --   4.78204013E+01  8.31662587E+00 -3.27184231E+00  6.27490092E+00
  21   21   9      O    8   --   4.86517462E+01  8.30860628E+00 -3.26551394E+00  6.27162121E+00
  22   22   14     O    8   --   4.99072999E+01  8.32529885E+00 -3.18252284E+00  6.29181003E+00
  23   23   2      O    8   --   4.93935590E+01  8.32919060E+00 -3.17639829E+00  6.29060812E+00
  24   24   13     O    8   --   5.05468010E+01  8.33821401E+00 -3.17196643E+00  6.29100224E+00
  25   25   12     O    8   --   5.17025573E+01  8.36536711E+00 -3.16237869E+00  6.29898247E+00
  26   26   6      O    8   --   5.07213807E+01  8.33754564E+00 -3.17158010E+00  6.29402273E+00
  27   27   5      O    8   --   5.11422810E+01  8.33918192E+00 -3.19150326E+00  6.28570479E+00
  28   28   14     O    8   --   4.99072929E+01  8.32268279E+00 -3.18299561E+00  6.29181079E+00
  29   29   15     Al   13  --   1.01450185E+02  1.25539870E+01  4.63210526E+00  2.63262948E+00
  30   30   16     Al   13  --   9.87274630E+01  1.24816985E+01  4.58695685E+00  2.63564029E+00
  31   31   17     Al   13  --   9.84721325E+01  1.24036453E+01  4.58080470E+00  2.63596733E+00
  32   32   16     Al   13  --   9.87275247E+01  1.24741773E+01  4.58602042E+00  2.63564385E+00
  33   33   18     Al   13  --   8.64692651E+01  1.24519729E+01  5.11998381E+00  2.64338759E+00
  34   34   19     Al   13  --   7.55332306E+01  1.32233021E+01  5.11761303E+00  2.71329392E+00
  35   35   20     Al   13  --   7.86430060E+01  1.25360036E+01  5.16822560E+00  2.70772094E+00
  36   36   21     Al   13  --   8.76259234E+01  1.26100756E+01  5.12057968E+00  2.64469799E+00
  37   37   17     Al   13  --   9.84720697E+01  1.24030144E+01  4.57946133E+00  2.63596105E+00
  38   38   22     Al   13  --   1.01870114E+02  1.23909723E+01  4.61895605E+00  2.63317383E+00
  39   39   15     Al   13  --   1.01450156E+02  1.25355589E+01  4.63196295E+00  2.63262963E+00
  40   40   22     Al   13  --   1.01870181E+02  1.24360226E+01  4.62045467E+00  2.63317579E+00
  41   41   18     Al   13  --   8.64692793E+01  1.24172576E+01  5.11925496E+00  2.64338581E+00
  42   42   23     Al   13  --   8.16114683E+01  1.31076007E+01  5.22985114E+00  2.69922979E+00
  43   43   20     Al   13  --   7.86429322E+01  1.25394004E+01  5.16681584E+00  2.70771743E+00
  44   44   24     Al   13  --   8.48995087E+01  1.27815926E+01  5.14081119E+00  2.64817996E+00
  45   45   25     K    19  --   1.51827274E+02  1.83333413E+01  1.45273462E+00  8.59423278E+00
  46   46   25     K    19  --   1.51827297E+02  1.83379859E+01  1.45291931E+00  8.59423498E+00
  47   47   26     Gd   64  --   1.91669710E+02  6.18164964E+01  4.26616128E+00  1.71612145E+01
  48   48   26     Gd   64  --   1.91669712E+02  6.18288198E+01  4.26717473E+00  1.71612133E+01
------------------------------------------------------------------------------------------------
  Sum                            3.55995351E+03  5.95061276E+02  9.73789938E-11  2.70000001E+02
```

critic2 took 49.4 s, reading the grids included, with 16 threads (AMD EPYC).

| Element | Valence | Mean N | Hirshfeld charge (e) | Bader charge (e) |
| --- | --- | --- | --- | --- |
| K | 9 | 8.594 | +0.406 | +0.842 |
| Gd | 18 | 17.161 | +0.839 | +2.245 |
| Al | 3 | 2.655 | +0.345 | +2.494 |
| O | 6 | 6.286 | -0.286 | -1.646 |

The nominal charges are oxidation states that were assumed with the composition, and not calculated, so they need not be this structure's. Against them the mean Bader charges are K +0.84 for +1 (84%), Gd +2.25 for +3 (75%), Al +2.49 for +3 (83%) and O -1.65 for -2 (82%).

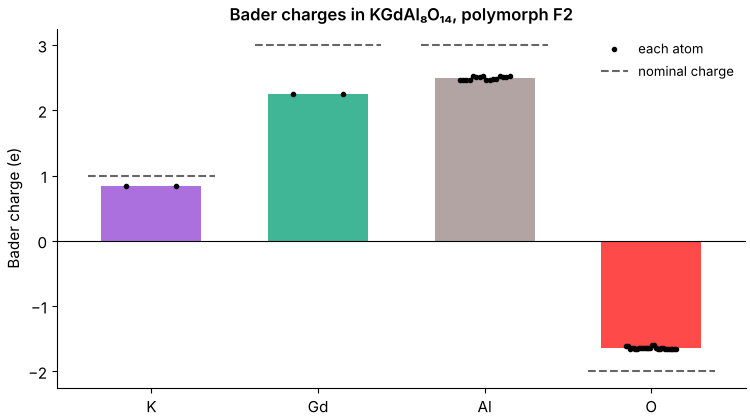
The Bader charge of each atom (dots) and each element's mean (bars), with the assumed nominal charges (dashed).

Neighbours are pairs with no third atom in the sphere that they span, and within 1.2 times either atom's nearest distance, with each distance scaled by the two covalent radii. A contact with under a fifth of the density of the densest one between the same elements is left out, as is one whose line dips twice. Along each pair's straight line the density of all electrons was interpolated, and its least value found. That lies close to the bond critical point of an unbent bond. It is low where closed shells touch, and higher where electrons are shared. Its place divides the distance into two radii.

| Pair | Distance (Å) | In the cell | Least density (e/Å³) | First radius (Å) | Second radius (Å) |
| --- | --- | --- | --- | --- | --- |
| Al2–O13 | 1.742 | 2 | 0.708 | 0.75 | 0.99 |
| Al2–O1 | 1.742 | 2 | 0.683 | 0.75 | 0.99 |
| Al1–O11 | 1.746 | 2 | 0.678 | 0.75 | 1.00 |
| Al3–O1 | 1.746 | 2 | 0.676 | 0.75 | 1.00 |
| Al3–O6 | 1.748 | 2 | 0.698 | 0.75 | 1.00 |
| Al8–O14 | 1.748 | 2 | 0.696 | 0.75 | 1.00 |
| Al8–O12 | 1.749 | 2 | 0.699 | 0.75 | 1.00 |
| Al1–O5 | 1.750 | 2 | 0.690 | 0.75 | 1.00 |
| Al1–O2 | 1.753 | 2 | 0.685 | 0.75 | 1.00 |
| Al8–O11 | 1.758 | 2 | 0.653 | 0.76 | 1.00 |
| Al3–O8 | 1.766 | 2 | 0.671 | 0.74 | 1.02 |
| Al2–O7 | 1.771 | 2 | 0.662 | 0.74 | 1.03 |
| Al1–O9 | 1.774 | 2 | 0.653 | 0.75 | 1.03 |
| Al2–O3 | 1.774 | 2 | 0.651 | 0.75 | 1.03 |
| Al8–O4 | 1.780 | 2 | 0.643 | 0.75 | 1.03 |
| Al3–O10 | 1.783 | 2 | 0.641 | 0.75 | 1.03 |
| Al6–O2 | 1.841 | 2 | 0.542 | 0.77 | 1.07 |
| Al5–O3 | 1.856 | 2 | 0.522 | 0.78 | 1.08 |
| Al4–O2 | 1.858 | 2 | 0.521 | 0.78 | 1.08 |
| Al10–O14 | 1.862 | 2 | 0.514 | 0.78 | 1.08 |
| Al7–O13 | 1.871 | 2 | 0.501 | 0.79 | 1.09 |
| Al9–O14 | 1.876 | 2 | 0.495 | 0.79 | 1.09 |
| Al6–O5 | 1.877 | 2 | 0.492 | 0.79 | 1.09 |
| Al6–O6 | 1.881 | 2 | 0.488 | 0.79 | 1.09 |
| Al6–O9 | 1.881 | 2 | 0.491 | 0.79 | 1.09 |
| Al4–O5 | 1.882 | 2 | 0.489 | 0.79 | 1.09 |
| Al4–O6 | 1.884 | 2 | 0.487 | 0.79 | 1.09 |
| Al5–O4 | 1.890 | 2 | 0.479 | 0.79 | 1.10 |
| Al9–O13 | 1.891 | 2 | 0.475 | 0.79 | 1.10 |
| Al7–O12 | 1.897 | 2 | 0.472 | 0.80 | 1.10 |
| Al6–O10 | 1.905 | 2 | 0.461 | 0.78 | 1.12 |
| Al5–O7 | 1.910 | 2 | 0.455 | 0.78 | 1.13 |
| Al10–O3 | 1.915 | 2 | 0.446 | 0.79 | 1.13 |
| Al9–O12 | 1.917 | 2 | 0.446 | 0.79 | 1.13 |
| Al4–O9 | 1.924 | 2 | 0.437 | 0.79 | 1.14 |
| Al6–O8 | 1.950 | 2 | 0.409 | 0.80 | 1.15 |
| Al10–O4 | 1.952 | 2 | 0.405 | 0.80 | 1.15 |
| Al4–O10 | 1.956 | 2 | 0.400 | 0.80 | 1.15 |
| Al4–O8 | 1.999 | 2 | 0.361 | 0.82 | 1.18 |
| Al7–O7 | 1.999 | 2 | 0.360 | 0.82 | 1.18 |
| Gd–O11 | 2.346 | 2 | 0.416 | 1.24 | 1.10 |
| Gd–O1 | 2.497 | 2 | 0.293 | 1.30 | 1.20 |
| Gd–O10 | 2.533 | 2 | 0.272 | 1.32 | 1.22 |
| Gd–O4 | 2.590 | 2 | 0.238 | 1.35 | 1.24 |
| Gd–O8 | 2.622 | 2 | 0.222 | 1.36 | 1.26 |
| Gd–O7 | 2.645 | 2 | 0.211 | 1.38 | 1.27 |
| Gd–O3 | 2.664 | 2 | 0.200 | 1.39 | 1.28 |
| Gd–O9 | 2.690 | 2 | 0.188 | 1.40 | 1.29 |
| Gd–O1 | 2.894 | 2 | 0.121 | 1.48 | 1.42 |
| K–O12 | 2.689 | 2 | 0.133 | 1.37 | 1.32 |
| K–O6 | 2.724 | 2 | 0.123 | 1.39 | 1.33 |
| K–O2 | 2.739 | 2 | 0.120 | 1.40 | 1.34 |
| K–O14 | 2.754 | 2 | 0.116 | 1.38 | 1.38 |
| K–O13 | 2.770 | 2 | 0.112 | 1.39 | 1.39 |
| K–O5 | 2.785 | 2 | 0.108 | 1.39 | 1.39 |
| K–O11 | 2.879 | 2 | 0.090 | 1.44 | 1.44 |
| K–O11 | 3.080 | 2 | 0.063 | 1.54 | 1.54 |
| K–O1 | 3.119 | 2 | 0.058 | 1.56 | 1.56 |
| K–Al6 | 3.237 | 2 | 0.067 | 1.55 | 1.68 |
| K–Al9 | 3.257 | 2 | 0.066 | 1.56 | 1.69 |
| K–Al8 | 3.258 | 2 | 0.061 | 1.58 | 1.68 |

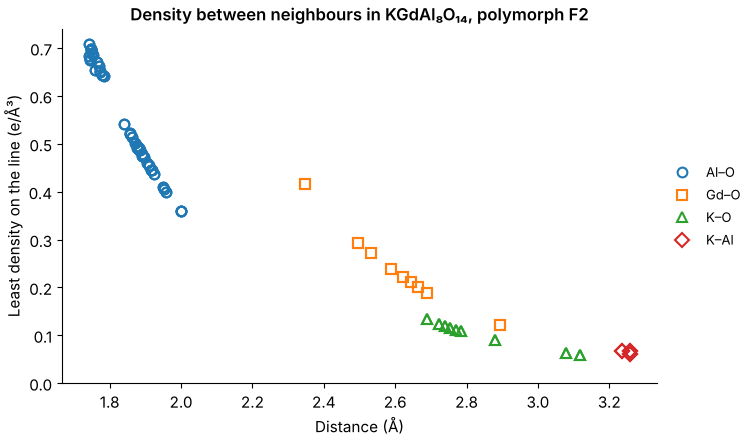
The least electron density on the straight line between each pair of neighbours, against their distance.

This is the density in e/Å³ along the densest contact of each pair of elements, against the share of the way from the first atom to the second.

| Share | Al–O, 1.74 Å | Gd–O, 2.35 Å | K–O, 2.69 Å | K–Al, 3.24 Å |
| --- | --- | --- | --- | --- |
| 0.15 | 27.6 | 47.4 | 4.9 | 3.97 |
| 0.20 | 11.9 | 13.6 | 3.46 | 2.37 |
| 0.25 | 4.85 | 5.73 | 2.13 | 1.14 |
| 0.30 | 2.06 | 3.13 | 1.15 | 0.497 |
| 0.35 | 1.04 | 1.75 | 0.582 | 0.217 |
| 0.40 | 0.736 | 0.976 | 0.298 | 0.108 |
| 0.45 | 0.727 | 0.592 | 0.172 | 0.0716 |
| 0.50 | 0.869 | 0.435 | 0.133 | 0.0677 |
| 0.55 | 1.13 | 0.429 | 0.154 | 0.0784 |
| 0.60 | 1.54 | 0.541 | 0.234 | 0.0969 |
| 0.65 | 2.13 | 0.795 | 0.398 | 0.119 |
| 0.70 | 2.98 | 1.28 | 0.722 | 0.148 |
| 0.75 | 4.13 | 2.11 | 1.36 | 0.216 |
| 0.80 | 5.58 | 3.48 | 2.55 | 0.582 |
| 0.85 | 7.58 | 5.47 | 4.57 | 2.82 |

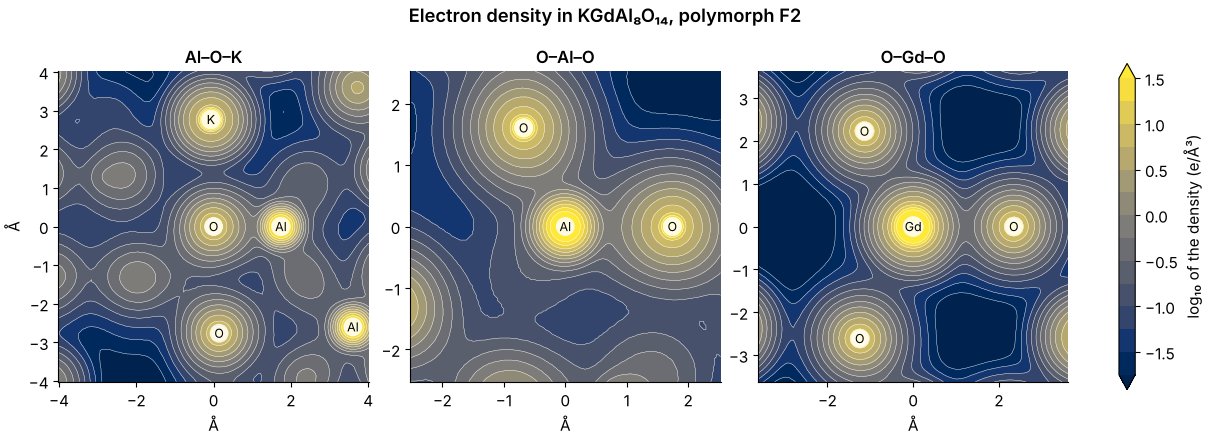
The density of all electrons in planes through Al–O–K, O–Al–O and O–Gd–O, with contours a quarter of a decade apart. Atoms within 0.35 Å of a plane are labelled.

The electron localisation function, ELF, is near 1 where electrons pair, 0.5 in a uniform gas, and near 0 between closed shells. It was found from the smooth valence orbitals, as the mean of the two spins', on a grid of 30×50×84 points, so it is only qualitative near a nucleus, and means nothing inside the cores. These are its values along the same lines.

| Share | Al–O | Gd–O | K–O | K–Al |
| --- | --- | --- | --- | --- |
| 0.25 | 0.22 | 0.80 | 0.87 | 0.85 |
| 0.30 | 0.41 | 0.78 | 0.84 | 0.69 |
| 0.35 | 0.59 | 0.71 | 0.71 | 0.33 |
| 0.40 | 0.71 | 0.52 | 0.35 | 0.05 |
| 0.45 | 0.78 | 0.26 | 0.09 | 0.02 |
| 0.50 | 0.82 | 0.15 | 0.04 | 0.02 |
| 0.55 | 0.85 | 0.22 | 0.10 | 0.04 |
| 0.60 | 0.86 | 0.45 | 0.37 | 0.05 |
| 0.65 | 0.86 | 0.71 | 0.66 | 0.06 |
| 0.70 | 0.84 | 0.83 | 0.79 | 0.06 |
| 0.75 | 0.79 | 0.84 | 0.84 | 0.05 |

| Pair | Mean ELF where the density is least |
| --- | --- |
| Al–O | 0.72 |
| Gd–O | 0.10 |
| K–O | 0.03 |
| K–Al | 0.02 |

Only the outer shell of Al counts in this ELF, which raises it beside that element even where a bond is ionic. A high value there doesn't show covalent bonding.

Its maxima above 0.6 that lie over 0.45 Å from every nucleus mark bonding pairs, lone pairs, or the closed outer shell of an anion or a cation. One this close to a heavy atom can lie inside its core. In a void with almost no density the function is unreliable. Those over 0.5 Å beyond the nearest atom's covalent radius aren't listed. This is the highest beside each site.

| Nearest site | ELF | Fractional position | Distance (Å) | Next nearest | Its distance (Å) |
| --- | --- | --- | --- | --- | --- |
| K | 0.88 | 0.767 0.800 0.262 | 0.68 | O6 | 2.43 |
| O1 | 0.87 | 0.333 0.860 0.702 | 0.66 | Al3 | 1.09 |
| O9 | 0.87 | 0.333 0.480 0.440 | 0.65 | Al6 | 1.24 |
| O5 | 0.87 | 0.700 0.500 0.560 | 0.66 | Al4 | 1.25 |
| O3 | 0.87 | 0.367 0.200 0.940 | 0.70 | Al10 | 1.24 |
| O14 | 0.87 | 0.633 0.580 0.048 | 0.69 | Al9 | 1.19 |
| O2 | 0.87 | 0.833 0.660 0.452 | 0.67 | Al4 | 1.19 |
| O13 | 0.87 | 0.367 0.740 0.952 | 0.69 | Al9 | 1.20 |
| O10 | 0.87 | 0.967 0.940 0.560 | 0.69 | Al6 | 1.23 |
| O4 | 0.87 | 0.133 0.420 0.095 | 0.67 | Al8 | 1.13 |
| O7 | 0.87 | 0.333 0.040 0.095 | 0.70 | Al2 | 1.07 |
| O11 | 0.87 | 0.133 0.620 0.298 | 0.63 | Al1 | 1.12 |
| O6 | 0.87 | 0.000 0.600 0.560 | 0.62 | Al4 | 1.27 |
| O12 | 0.87 | 0.867 0.700 0.940 | 0.70 | Al7 | 1.20 |
| O8 | 0.86 | 0.500 0.200 0.405 | 0.72 | Al3 | 1.05 |
| Gd | 0.83 | 0.100 0.220 0.250 | 0.63 | O1 | 2.21 |

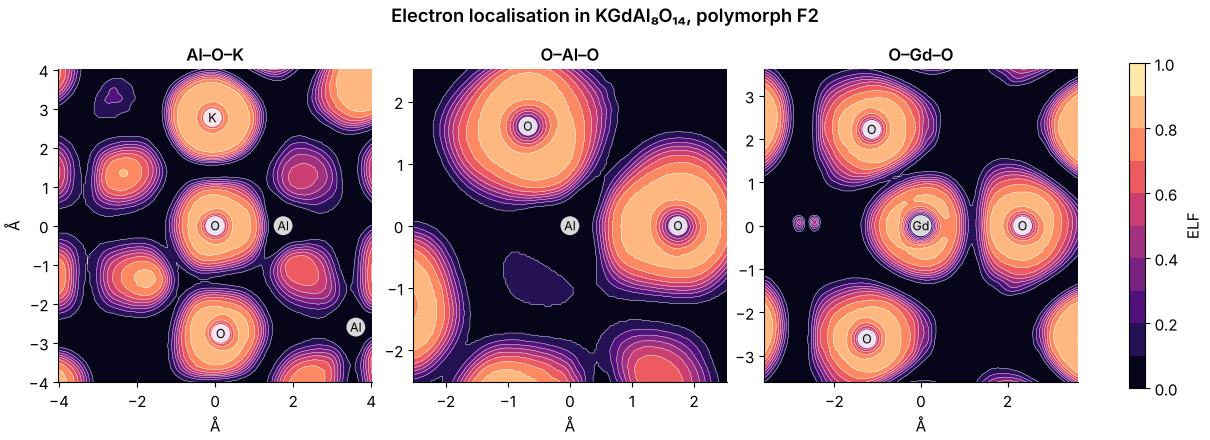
The electron localisation function of the valence electrons in planes through Al–O–K, O–Al–O and O–Gd–O. Atoms within 0.35 Å of a plane are labelled, and values inside their cores mean nothing. Any specks or ragged edges where the density is low are numerical noise.

VASP averages an electron's electrostatic energy in the smooth density over a small sphere round each nucleus. Between atoms of one element, a lower energy tends to bind the core electrons more tightly. It isn't a core level, which also feels exchange and correlation, and the true shape of the atom's own shells inside its sphere. So calculated core levels can split by more or less. These are VASP's values in eV, with the atoms in order of atomic number.

```
 average (electrostatic) potential at core
       1-117.8940       2-117.8940       3-117.0006       4-117.3999       5-117.2788
       6-117.1973       7-117.0487       8-117.4239       9-117.3865      10-117.2788
      11-117.4000      12-117.2738      13-117.2994      14-117.4240      15-117.7028
      16-117.7029      17-117.3864      18-116.8372      19-116.9824      20-117.2994
      21-117.2738      22-116.8344      23-117.0006      24-116.9824      25-116.8372
      26-117.0487      27-117.1972      28-116.8344      29 -75.3787      30 -75.4701
      31 -75.4778      32 -75.4702      33 -75.5980      34 -75.4350      35 -75.3180
      36 -75.5030      37 -75.4779      38 -75.2543      39 -75.3787      40 -75.2543
      41 -75.5980      42 -75.1097      43 -75.3180      44 -75.4997      45 -79.1429
      46 -79.1429      47 -85.7159      48 -85.7159
```

| Site | Energy at the core (eV) | Below the element's mean (eV) | Madelung potential of the Bader charges (V) | Of the nominal charges (V) |
| --- | --- | --- | --- | --- |
| K | -79.143 | 0.00 | -9.60 | -11.70 |
| Gd | -85.716 | 0.00 | -20.70 | -26.68 |
| Al1 | -75.379 | -0.03 | -30.18 | -36.84 |
| Al2 | -75.470 | +0.06 | -29.92 | -36.27 |
| Al3 | -75.478 | +0.07 | -29.78 | -36.17 |
| Al4 | -75.598 | +0.19 | -30.45 | -36.68 |
| Al5 | -75.435 | +0.03 | -30.23 | -36.24 |
| Al6 | -75.318 | -0.09 | -30.51 | -36.78 |
| Al7 | -75.503 | +0.09 | -30.57 | -36.82 |
| Al8 | -75.254 | -0.15 | -30.25 | -36.94 |
| Al9 | -75.110 | -0.30 | -30.95 | -37.41 |
| Al10 | -75.500 | +0.09 | -30.65 | -36.86 |
| O1 | -117.894 | +0.64 | +20.73 | +26.10 |
| O2 | -117.001 | -0.25 | +22.03 | +26.20 |
| O3 | -117.400 | +0.15 | +21.95 | +26.70 |
| O4 | -117.279 | +0.02 | +21.51 | +26.13 |
| O5 | -117.197 | -0.06 | +21.96 | +26.08 |
| O6 | -117.049 | -0.21 | +21.89 | +26.08 |
| O7 | -117.424 | +0.17 | +21.44 | +26.11 |
| O8 | -117.386 | +0.13 | +21.35 | +25.91 |
| O9 | -117.274 | +0.02 | +21.62 | +26.14 |
| O10 | -117.299 | +0.05 | +21.41 | +26.12 |
| O11 | -117.703 | +0.45 | +20.30 | +25.37 |
| O12 | -116.837 | -0.42 | +21.30 | +25.28 |
| O13 | -116.982 | -0.27 | +21.73 | +25.91 |
| O14 | -116.834 | -0.42 | +21.64 | +25.75 |

The Madelung potentials are Ewald sums over point charges at the other nuclei. A higher one binds electrons more tightly, but it leaves out the atom's own charge and the shapes of its neighbours, so it need not follow small shifts. Their energy, E = ½ Σ qV, is -24.05 eV per atom with the Bader charges and -35.41 with the nominal ones.

## Thermal expansion and heat capacity of polymorph F2

The phonons here are calculated in the learned interatomic potential that was used for the structure search.

A harmonic crystal doesn't expand. A real one does because its frequencies change with strain, so that straining it can lower the phonons' free energy at the cost of some elastic energy. Two routes are taken. The first expands to first order about the static structure, which gives every direction. The second finds the least of the free energy over several volumes, which also gives the bulk modulus against temperature, but it keeps the static shape of the cell at each volume. Neither includes the change of frequency that the phonons' own amplitudes bring.

Polymorph F2 is an ensemble of orderings, and the values are those of ordering F2-1 (C2, 48 atoms) alone. It stands for 90% of the weight at 300 K, which is its own and that of any other orderings that weren't calculated and are assigned to it. It is periodic, so disorder among the sites isn't included.

### Ordering F2-1

The ordering (C2, 48 atoms) was taken from DFT and relaxed again in the learned potential, since phonons need a structure at rest in the forces that are used. Its volume went from 10.990 to 10.950 Å³ per atom, a change of −0.4%, and the furthest that an atom moved within the cell was 0.014 Å. The conventional cell is then a = 26.407, b = 8.377 and c = 4.831 Å, with α = 90.0°, β = 100.4° and γ = 90.0°.

The force constants come from moving each of the 48 atoms of the primitive cell by ±0.02 Å along three axes, in a supercell of 3456 atoms whose shortest repeat is 35.4 Å. On a mesh of 12×6×4 wave vectors, which avoids Γ, the frequencies reach 29.85 THz and average 13.94 THz. The lowest is 0.64 THz, so none is imaginary.

The mesh's modes are spread as follows, per atom of the crystal. Each mode is divided among the elements by their shares of its kinetic energy.

| Frequency (THz) | All | O | Al | K | Gd |
| --- | --- | --- | --- | --- | --- |
| 0.00 to 1.00 | 0.0035 | 0.0012 | 0.0005 | 0.0001 | 0.0017 |
| 1.00 to 1.99 | 0.0444 | 0.0080 | 0.0031 | 0.0010 | 0.0322 |
| 1.99 to 2.99 | 0.0744 | 0.0108 | 0.0080 | 0.0037 | 0.0519 |
| 2.99 to 3.98 | 0.1160 | 0.0241 | 0.0138 | 0.0537 | 0.0245 |
| 3.98 to 4.98 | 0.0885 | 0.0389 | 0.0193 | 0.0246 | 0.0057 |
| 4.98 to 5.97 | 0.0906 | 0.0475 | 0.0272 | 0.0138 | 0.0020 |
| 5.97 to 6.97 | 0.1212 | 0.0664 | 0.0338 | 0.0197 | 0.0013 |
| 6.97 to 7.96 | 0.1419 | 0.0869 | 0.0501 | 0.0040 | 0.0009 |
| 7.96 to 8.96 | 0.1808 | 0.0935 | 0.0843 | 0.0019 | 0.0012 |
| 8.96 to 9.95 | 0.1597 | 0.0788 | 0.0788 | 0.0011 | 0.0011 |
| 9.95 to 10.95 | 0.1143 | 0.0577 | 0.0558 | 0.0003 | 0.0005 |
| 10.95 to 11.94 | 0.1133 | 0.0659 | 0.0470 | 0.0002 | 0.0002 |
| 11.94 to 12.94 | 0.1483 | 0.0976 | 0.0503 | 0.0002 | 0.0002 |
| 12.94 to 13.93 | 0.1493 | 0.1002 | 0.0487 | 0.0001 | 0.0003 |
| 13.93 to 14.93 | 0.1667 | 0.1078 | 0.0584 | 0.0001 | 0.0003 |
| 14.93 to 15.92 | 0.1616 | 0.1063 | 0.0549 | 0.0001 | 0.0003 |
| 15.92 to 16.92 | 0.1499 | 0.0921 | 0.0575 | 0.0001 | 0.0002 |
| 16.92 to 17.91 | 0.1238 | 0.0749 | 0.0487 | 0.0001 | 0.0001 |
| 17.91 to 18.91 | 0.1254 | 0.0727 | 0.0525 | 0.0001 | 0.0001 |
| 18.91 to 19.90 | 0.1047 | 0.0581 | 0.0466 | 0.0000 | 0.0001 |
| 19.90 to 20.90 | 0.0382 | 0.0228 | 0.0154 | 0.0000 | 0.0000 |
| 20.90 to 21.90 | 0.0446 | 0.0350 | 0.0095 | 0.0000 | 0.0000 |
| 21.90 to 22.89 | 0.1085 | 0.0783 | 0.0301 | 0.0000 | 0.0000 |
| 22.89 to 23.89 | 0.0891 | 0.0642 | 0.0249 | 0.0000 | 0.0001 |
| 23.89 to 24.88 | 0.1033 | 0.0812 | 0.0220 | 0.0000 | 0.0001 |
| 24.88 to 25.88 | 0.0777 | 0.0587 | 0.0189 | 0.0000 | 0.0001 |
| 25.88 to 26.87 | 0.0655 | 0.0459 | 0.0195 | 0.0000 | 0.0000 |
| 26.87 to 27.87 | 0.0113 | 0.0077 | 0.0036 | 0.0000 | 0.0000 |
| 27.87 to 28.86 | 0.0498 | 0.0402 | 0.0095 | 0.0000 | 0.0000 |
| 28.86 to 29.86 | 0.0336 | 0.0264 | 0.0071 | 0.0000 | 0.0000 |

#### Heat capacity and entropy

With x = hν/kT, a mode adds k·x²eˣ/(eˣ − 1)² to the heat capacity, k[x/(eˣ − 1) − ln(1 − e⁻ˣ)] to the entropy, and hν/2 + kT ln(1 − e⁻ˣ) to the free energy. These are averaged over the mesh, and given per atom. The mean square frequency is 243.50 THz², which corresponds to a Debye temperature of (h/k)·√(5⟨ν²⟩/3) = 967 K.

| T (K) | Free energy (meV) | Energy (meV) | Entropy (k) | Cv (k) | Cv (J/(g K)) |
| --- | --- | --- | --- | --- | --- |
| 0 | 86.45 | 86.45 | 0.0000 | 0.0000 | 0.0000 |
| 30 | 86.43 | 86.50 | 0.0277 | 0.0716 | 0.0225 |
| 40 | 86.39 | 86.59 | 0.0558 | 0.1282 | 0.0402 |
| 50 | 86.33 | 86.72 | 0.0913 | 0.1932 | 0.0606 |
| 75 | 86.02 | 87.34 | 0.2043 | 0.3828 | 0.1201 |
| 100 | 85.43 | 88.39 | 0.3434 | 0.5968 | 0.1872 |
| 125 | 84.53 | 89.92 | 0.5004 | 0.8187 | 0.2568 |
| 150 | 83.27 | 91.92 | 0.6690 | 1.0360 | 0.3249 |
| 200 | 79.63 | 97.25 | 1.0224 | 1.4282 | 0.4480 |
| 250 | 74.46 | 104.12 | 1.3767 | 1.7469 | 0.5479 |
| 300 | 67.78 | 112.20 | 1.7181 | 1.9949 | 0.6257 |
| 350 | 59.68 | 121.22 | 2.0406 | 2.1851 | 0.6854 |
| 400 | 50.23 | 130.97 | 2.3423 | 2.3311 | 0.7312 |
| 450 | 39.52 | 141.26 | 2.6237 | 2.4439 | 0.7666 |
| 500 | 27.65 | 151.99 | 2.8859 | 2.5321 | 0.7942 |
| 600 | 0.69 | 174.39 | 3.3595 | 2.6578 | 0.8336 |
| 700 | −30.09 | 197.67 | 3.7758 | 2.7402 | 0.8595 |
| 800 | −64.25 | 221.55 | 4.1456 | 2.7967 | 0.8772 |
| 900 | −101.43 | 245.83 | 4.4775 | 2.8369 | 0.8898 |
| 1000 | −141.33 | 270.41 | 4.7780 | 2.8664 | 0.8991 |

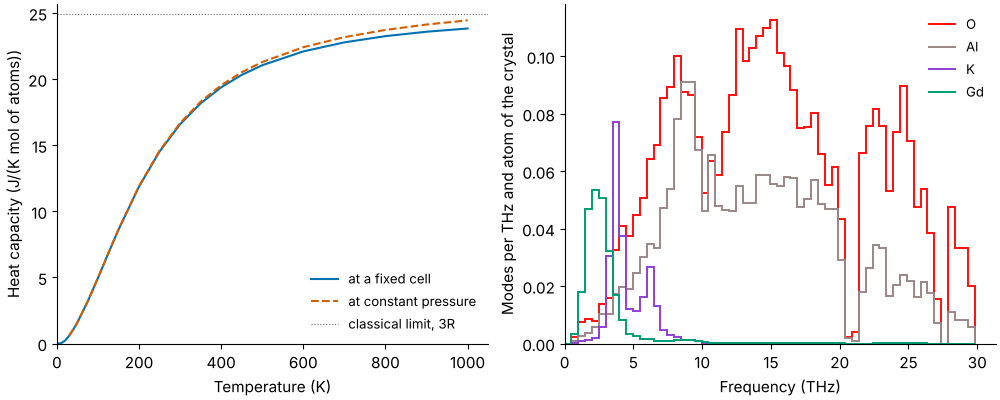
The lattice's heat capacity in ordering F2-1 (left), and the density of the phonons from which it comes, divided among the elements by their shares of each mode's kinetic energy (right).

#### Stiffness

The cell was strained by ±0.6% in each of the six Voigt directions, with shears as engineering strains, and its atoms were relaxed each time. x, y and z are the Cartesian axes in which the conventional cell's unit vectors are a = (1.000, 0.000, 0.000), b = (0.000, 1.000, 0.000), c = (−0.180, 0.000, 0.984). Stresses are in GPa, and positive in tension.

| Strain | xx | yy | zz | yz | xz | xy | Energy (meV/atom) | Largest shift (Å) |
| --- | --- | --- | --- | --- | --- | --- | --- | --- |
| +xx | 1.943 | 0.439 | 0.470 | 0.000 | 0.096 | 0.000 | 0.406 | 0.006 |
| −xx | −2.008 | −0.460 | −0.492 | 0.000 | −0.096 | 0.000 | 0.415 | 0.006 |
| +yy | 0.443 | 1.813 | 0.695 | 0.000 | −0.038 | 0.000 | 0.379 | 0.022 |
| −yy | −0.456 | −1.874 | −0.719 | 0.000 | 0.040 | 0.000 | 0.388 | 0.023 |
| +zz | 0.472 | 0.688 | 1.801 | 0.000 | −0.080 | 0.000 | 0.377 | 0.013 |
| −zz | −0.490 | −0.726 | −1.853 | 0.000 | 0.085 | 0.000 | 0.384 | 0.012 |
| +yz | −0.001 | −0.001 | −0.007 | 0.555 | 0.002 | −0.017 | 0.119 | 0.010 |
| −yz | −0.001 | −0.001 | −0.007 | −0.555 | 0.002 | 0.017 | 0.119 | 0.010 |
| +xz | 0.092 | −0.043 | −0.085 | 0.000 | 0.487 | 0.000 | 0.106 | 0.006 |
| −xz | −0.100 | 0.034 | 0.080 | 0.000 | −0.488 | 0.000 | 0.106 | 0.006 |
| +xy | −0.004 | −0.001 | −0.004 | −0.017 | 0.000 | 0.486 | 0.105 | 0.006 |
| −xy | −0.004 | −0.001 | −0.004 | 0.017 | 0.000 | −0.486 | 0.105 | 0.006 |

Each column of the stiffness is the difference between two such stresses over 0.012. So C₁₁ = (1.943 − (−2.008))/0.012 = 329.3 GPa. Making the matrix symmetric and giving it the relaxed structure's symmetry changes no entry by more than 0.1 GPa.

| C (GPa) | xx | yy | zz | yz | xz | xy |
| --- | --- | --- | --- | --- | --- | --- |
| xx | 329.3 | 75.0 | 80.2 | 0.0 | 16.0 | 0.0 |
| yy | 75.0 | 307.2 | 117.9 | 0.0 | −6.4 | 0.0 |
| zz | 80.2 | 117.9 | 304.5 | 0.0 | −13.8 | 0.0 |
| yz | 0.0 | 0.0 | 0.0 | 92.5 | 0.0 | −2.9 |
| xz | 16.0 | −6.4 | −13.8 | 0.0 | 81.3 | 0.0 |
| xy | 0.0 | 0.0 | 0.0 | −2.9 | 0.0 | 81.0 |

Its least eigenvalue is 78.5 GPa, so it resists every strain. Its inverse is the compliance S, and one over the sum of S's upper left nine entries is the static bulk modulus under even pressure, 165.1 GPa.

#### Grüneisen parameters

The force constants were calculated again in each of the twelve strained cells. A mode with eigenvector e and angular frequency ω then has γᵢ = −⟨e|∂D/∂εᵢ|e⟩/(2ω²) = −∂ln ω/∂εᵢ, where D is the dynamical matrix, and its volume parameter is the mean of γ along x, y and z. The optical modes at Γ are these. Each tensor is given the relaxed structure's symmetry, since a supercell can have less. Modes within 0.005 THz share their mean. No separate long-range electric term is added to the phonons, so the splitting of longitudinal from transverse optical modes is missing at Γ and rough near it.

| Mode | THz | Mostly | γ xx | γ yy | γ zz | γ volume |
| --- | --- | --- | --- | --- | --- | --- |
| 4 | 1.95 | Gd 69% | 7.74 | −2.36 | 6.09 | 3.82 |
| 5 | 1.96 | Gd 93% | 1.77 | −4.66 | 1.91 | −0.33 |
| 6 | 2.30 | Gd 45% | 9.42 | 3.59 | 1.67 | 4.89 |
| 7 | 2.70 | O 51% | 0.85 | 0.54 | 1.91 | 1.10 |
| 8 | 2.78 | O 39% | 2.60 | −0.66 | −0.21 | 0.58 |
| 9 | 3.08 | Gd 79% | 2.21 | 0.49 | 1.15 | 1.28 |
| 10 | 3.39 | Gd 81% | 5.17 | 1.47 | 0.99 | 2.55 |
| 11 | 3.49 | K 58% | 0.88 | 1.44 | 1.84 | 1.39 |
| 12 | 3.64 | K 83% | 0.39 | 1.09 | 2.53 | 1.34 |
| 13 | 3.84 | Gd 36% | 1.81 | 1.54 | 1.68 | 1.68 |
| 14 | 3.84 | K 42% | −0.19 | 1.52 | 0.77 | 0.70 |
| 15 | 3.95 | K 77% | 0.97 | 1.36 | 1.24 | 1.19 |
| 16 | 4.39 | O 75% | −0.62 | −0.01 | 0.77 | 0.05 |
| 17 | 4.57 | O 42% | 0.94 | 1.73 | 0.96 | 1.21 |
| 18 | 4.90 | O 63% | 0.85 | −1.79 | 0.82 | −0.04 |
| 19 | 5.30 | O 60% | 1.24 | −0.76 | 0.99 | 0.49 |
| 20 | 5.73 | O 52% | 0.98 | 0.35 | 0.82 | 0.72 |
| 21 | 5.98 | O 37% | 0.86 | −0.06 | 0.90 | 0.56 |
| 22 | 6.03 | O 52% | 2.45 | 0.81 | 1.33 | 1.53 |
| 23 | 6.34 | O 70% | 0.40 | 1.04 | 0.91 | 0.78 |
| 24 | 6.42 | K 57% | 2.77 | 0.59 | 1.11 | 1.49 |
| 25 | 6.47 | K 41% | 1.97 | 0.12 | 1.73 | 1.28 |
| 26 | 6.89 | O 67% | −0.19 | −0.11 | 0.28 | −0.01 |
| 27 | 6.91 | O 58% | 0.10 | −0.43 | 0.74 | 0.14 |
| 28 | 7.20 | O 76% | 1.17 | 0.94 | 0.73 | 0.95 |
| 29 | 7.21 | O 74% | 0.24 | 1.04 | 0.30 | 0.53 |
| 30 | 7.35 | O 77% | −0.33 | 0.41 | −0.37 | −0.10 |
| 31 | 7.62 | O 80% | 0.32 | 0.52 | −0.39 | 0.15 |
| 32 | 7.75 | O 56% | 0.68 | 0.20 | 0.98 | 0.62 |
| 33 | 7.93 | O 79% | 0.62 | 0.26 | 0.27 | 0.39 |
| 34 | 8.20 | O 66% | 0.22 | 0.80 | 0.61 | 0.54 |
| 35 | 8.21 | O 58% | 0.18 | 0.18 | 1.01 | 0.46 |
| 36 | 8.24 | O 55% | 0.02 | 0.72 | 0.43 | 0.39 |
| 37 | 8.47 | Al 51% | 0.25 | 0.92 | 0.27 | 0.48 |
| 38 | 8.48 | O 58% | 0.37 | 0.78 | 0.52 | 0.56 |
| 39 | 8.54 | Al 50% | 0.58 | 0.39 | 1.52 | 0.83 |
| 40 | 8.62 | Al 55% | 1.51 | 2.00 | 1.66 | 1.72 |
| 41 | 8.88 | Al 54% | 0.19 | 0.24 | 1.02 | 0.48 |
| 42 | 8.90 | O 49% | −0.07 | 0.57 | 0.96 | 0.49 |
| 43 | 8.98 | Al 69% | 1.17 | 1.15 | 1.16 | 1.16 |
| 44 | 9.08 | Al 55% | 0.32 | 0.08 | 0.76 | 0.39 |
| 45 | 9.14 | Al 54% | −0.09 | 0.38 | 0.66 | 0.32 |
| 46 | 9.75 | Al 62% | 0.89 | 0.52 | 1.03 | 0.81 |
| 47 | 9.88 | Al 76% | 0.86 | 0.69 | 0.70 | 0.75 |
| 48 | 9.95 | Al 65% | 1.09 | 0.54 | 0.76 | 0.79 |
| 49 | 10.17 | O 62% | 1.02 | 1.12 | 1.64 | 1.26 |
| 50 | 10.29 | O 61% | 0.72 | 0.99 | 1.44 | 1.05 |
| 51 | 10.71 | O 58% | 0.67 | 2.04 | 0.62 | 1.11 |
| 52 | 10.77 | O 50% | 0.83 | 1.75 | 0.80 | 1.13 |
| 53 | 10.83 | O 51% | 1.09 | 0.65 | 1.01 | 0.92 |
| 54 | 10.91 | O 64% | 0.83 | 1.29 | 0.94 | 1.02 |
| 55 | 11.24 | O 68% | 1.20 | 1.17 | 1.38 | 1.25 |
| 56 | 11.27 | O 75% | 1.54 | 1.82 | 0.35 | 1.23 |
| 57 | 11.57 | O 62% | 1.21 | 1.86 | 1.35 | 1.47 |
| 58 | 11.78 | O 64% | 1.09 | 1.28 | 0.64 | 1.01 |
| 59 | 11.88 | O 79% | 1.06 | 1.26 | 0.97 | 1.10 |
| 60 | 11.97 | O 73% | 1.15 | 1.24 | 1.24 | 1.21 |
| 61 | 12.07 | O 71% | 0.92 | 0.88 | 1.23 | 1.01 |
| 62 | 12.38 | O 62% | 1.06 | 0.67 | 1.13 | 0.95 |
| 63 | 12.38 | O 56% | 0.97 | 0.83 | 1.03 | 0.94 |
| 64 | 12.46 | O 63% | 1.10 | 1.08 | 1.34 | 1.17 |
| 65 | 12.68 | O 66% | 1.20 | 0.92 | 1.12 | 1.08 |
| 66 | 12.82 | O 57% | 1.30 | 1.39 | 0.82 | 1.17 |
| 67 | 13.18 | O 60% | 1.34 | 1.07 | 0.96 | 1.12 |
| 68 | 13.19 | O 62% | 1.36 | 1.25 | 1.39 | 1.34 |
| 69 | 13.41 | O 56% | 1.49 | 1.01 | 1.08 | 1.19 |
| 70 | 13.67 | O 68% | 0.89 | 1.29 | 1.13 | 1.10 |
| 71 | 13.73 | O 61% | 0.98 | 1.11 | 1.92 | 1.34 |
| 72 | 13.77 | O 64% | 1.03 | 1.00 | 0.97 | 1.00 |
| 73 | 13.90 | O 71% | 0.83 | 1.07 | 1.25 | 1.05 |
| 74 | 13.99 | O 73% | 0.88 | 0.76 | 0.92 | 0.85 |
| 75 | 14.14 | O 65% | 1.17 | 0.94 | 1.15 | 1.09 |
| 76 | 14.25 | O 53% | 1.22 | 0.77 | 1.10 | 1.03 |
| 77 | 14.36 | O 53% | 0.97 | 1.21 | 1.09 | 1.09 |
| 78 | 14.52 | Al 70% | 0.65 | 0.81 | 0.72 | 0.73 |
| 79 | 14.61 | Al 51% | 0.61 | 1.02 | 0.85 | 0.82 |
| 80 | 14.73 | O 62% | 1.64 | 0.73 | 0.95 | 1.11 |
| 81 | 14.79 | O 64% | 1.15 | 1.00 | 1.13 | 1.09 |
| 82 | 14.86 | O 58% | 0.45 | 0.68 | 0.88 | 0.67 |
| 83 | 14.89 | Al 50% | 0.56 | 0.80 | 0.68 | 0.68 |
| 84 | 14.89 | Al 62% | 0.56 | 0.80 | 0.68 | 0.68 |
| 85 | 15.06 | O 62% | 0.71 | 0.73 | 0.83 | 0.75 |
| 86 | 15.31 | O 65% | 0.72 | 1.58 | 1.06 | 1.12 |
| 87 | 15.43 | O 60% | 0.50 | 0.51 | 0.85 | 0.62 |
| 88 | 15.48 | O 74% | 0.84 | 1.41 | 1.53 | 1.26 |
| 89 | 15.70 | O 52% | 1.11 | 1.78 | 0.98 | 1.29 |
| 90 | 15.97 | O 70% | 0.86 | 1.30 | 1.10 | 1.08 |
| 91 | 16.09 | O 91% | 0.68 | 0.58 | 0.68 | 0.65 |
| 92 | 16.21 | O 79% | 0.82 | 1.23 | 1.62 | 1.22 |
| 93 | 16.36 | O 53% | 0.86 | 1.48 | 1.24 | 1.19 |
| 94 | 16.46 | O 54% | 0.72 | 0.51 | 2.09 | 1.11 |
| 95 | 16.62 | O 78% | 0.72 | 0.59 | 2.05 | 1.12 |
| 96 | 16.67 | Al 59% | 0.67 | 1.99 | 0.73 | 1.13 |
| 97 | 16.74 | O 58% | 0.93 | 0.54 | 2.37 | 1.28 |
| 98 | 16.87 | O 70% | 0.81 | 1.49 | 0.97 | 1.09 |
| 99 | 16.89 | O 67% | 0.78 | 2.42 | 1.20 | 1.47 |
| 100 | 17.08 | O 62% | 1.19 | 0.58 | 0.84 | 0.87 |
| 101 | 17.12 | O 59% | 0.91 | 1.09 | 1.44 | 1.15 |
| 102 | 17.34 | O 57% | 0.76 | 0.80 | 1.32 | 0.96 |
| 103 | 17.54 | O 51% | 1.11 | 1.08 | 0.71 | 0.97 |
| 104 | 17.77 | O 70% | 0.97 | 1.16 | 1.25 | 1.13 |
| 105 | 17.83 | O 81% | 0.86 | 1.19 | 1.53 | 1.19 |
| 106 | 17.84 | O 56% | 1.31 | 0.47 | 1.22 | 1.00 |
| 107 | 18.38 | Al 51% | 0.58 | 1.18 | 0.92 | 0.89 |
| 108 | 18.56 | O 76% | 0.92 | 1.01 | 1.22 | 1.05 |
| 109 | 18.76 | Al 61% | 0.66 | 1.09 | 1.01 | 0.92 |
| 110 | 18.86 | O 79% | 0.78 | 1.59 | 0.81 | 1.06 |
| 111 | 18.90 | Al 72% | 0.72 | 1.47 | 0.62 | 0.94 |
| 112 | 18.96 | O 51% | 0.96 | 0.76 | 1.38 | 1.03 |
| 113 | 19.23 | O 76% | 0.91 | 0.90 | 1.39 | 1.07 |
| 114 | 19.36 | O 59% | 0.96 | 1.28 | 1.16 | 1.13 |
| 115 | 19.41 | O 55% | 0.87 | 1.54 | 1.24 | 1.22 |
| 116 | 19.79 | O 66% | 0.88 | 1.48 | 1.10 | 1.15 |
| 117 | 21.32 | O 78% | 0.62 | 1.34 | 1.79 | 1.25 |
| 118 | 21.75 | O 80% | 0.67 | 1.47 | 1.65 | 1.26 |
| 119 | 21.84 | O 73% | 0.45 | 1.59 | 1.80 | 1.28 |
| 120 | 22.22 | O 71% | 0.72 | 1.52 | 1.68 | 1.31 |
| 121 | 22.32 | O 71% | 0.82 | 1.51 | 1.55 | 1.30 |
| 122 | 22.35 | O 73% | 0.61 | 1.66 | 1.51 | 1.26 |
| 123 | 22.51 | O 67% | 0.39 | 1.39 | 1.48 | 1.09 |
| 124 | 22.83 | O 71% | 0.58 | 1.53 | 1.51 | 1.21 |
| 125 | 22.89 | O 80% | 0.48 | 1.24 | 1.98 | 1.23 |
| 126 | 22.94 | O 75% | 0.69 | 1.51 | 1.57 | 1.26 |
| 127 | 23.33 | O 61% | 0.72 | 1.66 | 1.37 | 1.25 |
| 128 | 23.80 | O 80% | 0.68 | 1.48 | 1.03 | 1.06 |
| 129 | 24.17 | O 82% | 0.83 | 1.38 | 1.14 | 1.12 |
| 130 | 24.27 | O 80% | 0.78 | 1.55 | 1.19 | 1.17 |
| 131 | 24.30 | O 80% | 0.86 | 1.31 | 1.36 | 1.17 |
| 132 | 24.48 | O 80% | 1.02 | 1.39 | 1.26 | 1.22 |
| 133 | 24.61 | O 79% | 0.73 | 1.49 | 1.16 | 1.13 |
| 134 | 24.84 | O 76% | 0.80 | 1.52 | 1.26 | 1.19 |
| 135 | 24.97 | O 83% | 0.64 | 1.36 | 1.06 | 1.02 |
| 136 | 25.21 | O 77% | 0.76 | 1.45 | 1.06 | 1.09 |
| 137 | 25.59 | O 65% | 0.57 | 1.12 | 1.17 | 0.95 |
| 138 | 25.68 | O 82% | 0.56 | 1.04 | 1.61 | 1.07 |
| 139 | 26.63 | O 67% | 0.74 | 1.17 | 1.04 | 0.99 |
| 140 | 26.72 | O 67% | 0.66 | 1.21 | 1.16 | 1.01 |
| 141 | 28.10 | O 81% | 3.25 | 0.83 | 1.03 | 1.70 |
| 142 | 28.37 | O 81% | 3.27 | 0.75 | 0.88 | 1.63 |
| 143 | 28.83 | O 83% | 3.07 | 0.64 | 0.56 | 1.42 |
| 144 | 29.84 | O 76% | 2.98 | 0.68 | 0.61 | 1.42 |

Over the whole mesh, with the branches numbered by frequency at each wave vector:

| Branch | Range (THz) | Mean γ | Its standard deviation | Heat capacity at 300 K (k) | Mostly |
| --- | --- | --- | --- | --- | --- |
| 1 | 0.64 to 1.74 | 5.22 | 3.64 | 0.996 | Gd 69% |
| 2 | 0.68 to 1.92 | 3.89 | 2.81 | 0.994 | Gd 71% |
| 3 | 1.16 to 2.34 | 4.41 | 2.39 | 0.991 | Gd 83% |
| 4 | 1.91 to 2.64 | 3.25 | 2.03 | 0.988 | Gd 74% |
| 5 | 2.03 to 2.96 | 1.84 | 0.99 | 0.984 | Gd 67% |
| 6 | 2.31 to 3.07 | 1.53 | 0.76 | 0.982 | Gd 67% |
| 7 | 2.60 to 3.51 | 1.28 | 0.52 | 0.978 | K 41% |
| 8 | 2.93 to 3.56 | 1.31 | 0.52 | 0.976 | K 53% |
| 9 | 3.17 to 3.83 | 0.76 | 0.71 | 0.974 | K 41% |
| 10 | 3.34 to 4.01 | 0.93 | 0.49 | 0.971 | K 50% |
| 11 | 3.50 to 4.19 | 1.00 | 0.30 | 0.969 | K 57% |
| 12 | 3.63 to 4.33 | 0.81 | 0.50 | 0.967 | K 48% |
| 13 | 3.72 to 4.63 | 0.61 | 0.58 | 0.963 | O 41% |
| 14 | 3.88 to 5.04 | 0.71 | 0.43 | 0.959 | O 48% |
| 15 | 4.01 to 5.30 | 0.77 | 0.37 | 0.954 | O 48% |
| 16 | 4.28 to 5.61 | 0.79 | 0.22 | 0.949 | O 51% |
| 17 | 4.47 to 5.73 | 0.87 | 0.23 | 0.945 | O 50% |
| 18 | 4.71 to 5.91 | 0.77 | 0.31 | 0.940 | O 51% |
| 19 | 4.99 to 6.10 | 0.71 | 0.30 | 0.935 | O 55% |
| 20 | 5.13 to 6.23 | 0.75 | 0.30 | 0.931 | O 56% |
| 21 | 5.56 to 6.42 | 0.92 | 0.26 | 0.925 | O 50% |
| 22 | 5.77 to 6.53 | 0.86 | 0.31 | 0.922 | O 52% |
| 23 | 6.05 to 6.69 | 1.00 | 0.43 | 0.918 | O 52% |
| 24 | 6.22 to 6.79 | 1.12 | 0.40 | 0.914 | O 50% |
| 25 | 6.42 to 7.15 | 0.76 | 0.33 | 0.910 | O 58% |
| 26 | 6.69 to 7.20 | 0.65 | 0.21 | 0.905 | O 63% |
| 27 | 6.86 to 7.33 | 0.61 | 0.22 | 0.900 | O 62% |
| 28 | 7.01 to 7.45 | 0.58 | 0.27 | 0.896 | O 61% |
| 29 | 7.17 to 7.57 | 0.56 | 0.26 | 0.892 | O 63% |
| 30 | 7.36 to 7.77 | 0.54 | 0.27 | 0.888 | O 62% |
| 31 | 7.50 to 7.97 | 0.51 | 0.21 | 0.883 | O 62% |
| 32 | 7.62 to 8.06 | 0.60 | 0.19 | 0.880 | O 58% |
| 33 | 7.76 to 8.15 | 0.59 | 0.17 | 0.876 | O 58% |
| 34 | 7.87 to 8.28 | 0.57 | 0.14 | 0.872 | O 57% |
| 35 | 8.01 to 8.34 | 0.57 | 0.15 | 0.869 | O 57% |
| 36 | 8.09 to 8.45 | 0.56 | 0.16 | 0.866 | O 55% |
| 37 | 8.20 to 8.58 | 0.53 | 0.15 | 0.862 | O 53% |
| 38 | 8.25 to 8.69 | 0.56 | 0.15 | 0.859 | O 50% |
| 39 | 8.42 to 8.80 | 0.54 | 0.19 | 0.855 | Al 50% |
| 40 | 8.53 to 8.91 | 0.58 | 0.16 | 0.851 | Al 50% |
| 41 | 8.65 to 9.00 | 0.68 | 0.19 | 0.848 | Al 53% |
| 42 | 8.71 to 9.12 | 0.66 | 0.19 | 0.845 | Al 53% |
| 43 | 8.83 to 9.27 | 0.69 | 0.16 | 0.841 | Al 53% |
| 44 | 8.96 to 9.42 | 0.69 | 0.22 | 0.838 | Al 51% |
| 45 | 9.04 to 9.57 | 0.67 | 0.21 | 0.835 | O 49% |
| 46 | 9.21 to 9.76 | 0.71 | 0.20 | 0.829 | Al 51% |
| 47 | 9.31 to 9.92 | 0.78 | 0.24 | 0.825 | O 52% |
| 48 | 9.51 to 10.05 | 0.76 | 0.25 | 0.821 | O 51% |
| 49 | 9.56 to 10.65 | 0.76 | 0.25 | 0.814 | O 51% |
| 50 | 9.65 to 10.73 | 0.76 | 0.27 | 0.809 | O 51% |
| 51 | 9.90 to 10.85 | 0.83 | 0.17 | 0.801 | O 52% |
| 52 | 10.00 to 11.08 | 0.92 | 0.17 | 0.794 | O 51% |
| 53 | 10.15 to 11.22 | 0.99 | 0.24 | 0.789 | O 51% |
| 54 | 10.29 to 11.50 | 0.98 | 0.25 | 0.783 | O 54% |
| 55 | 10.42 to 11.57 | 1.06 | 0.25 | 0.777 | O 54% |
| 56 | 10.55 to 11.61 | 1.00 | 0.23 | 0.773 | O 54% |
| 57 | 10.67 to 11.77 | 1.00 | 0.20 | 0.768 | O 54% |
| 58 | 10.95 to 11.91 | 0.97 | 0.22 | 0.761 | O 58% |
| 59 | 10.98 to 12.08 | 1.07 | 0.17 | 0.755 | O 58% |
| 60 | 11.32 to 12.21 | 1.04 | 0.24 | 0.749 | O 61% |
| 61 | 11.71 to 12.37 | 1.13 | 0.19 | 0.741 | O 65% |
| 62 | 11.88 to 12.47 | 1.20 | 0.30 | 0.736 | O 65% |
| 63 | 12.08 to 12.58 | 1.13 | 0.14 | 0.731 | O 68% |
| 64 | 12.19 to 12.71 | 1.23 | 0.21 | 0.725 | O 67% |
| 65 | 12.39 to 12.79 | 1.09 | 0.14 | 0.720 | O 68% |
| 66 | 12.54 to 12.92 | 1.07 | 0.14 | 0.715 | O 66% |
| 67 | 12.71 to 13.14 | 1.03 | 0.12 | 0.710 | O 66% |
| 68 | 12.81 to 13.27 | 1.07 | 0.11 | 0.706 | O 65% |
| 69 | 13.01 to 13.46 | 1.03 | 0.10 | 0.700 | O 68% |
| 70 | 13.14 to 13.60 | 1.02 | 0.08 | 0.695 | O 66% |
| 71 | 13.30 to 13.70 | 1.02 | 0.11 | 0.690 | O 68% |
| 72 | 13.40 to 13.85 | 1.05 | 0.11 | 0.686 | O 68% |
| 73 | 13.52 to 13.94 | 1.05 | 0.09 | 0.681 | O 67% |
| 74 | 13.67 to 14.05 | 1.04 | 0.09 | 0.675 | O 68% |
| 75 | 13.75 to 14.18 | 1.04 | 0.10 | 0.670 | O 66% |
| 76 | 13.94 to 14.33 | 1.09 | 0.10 | 0.665 | O 65% |
| 77 | 14.09 to 14.44 | 1.10 | 0.10 | 0.660 | O 63% |
| 78 | 14.24 to 14.57 | 1.11 | 0.09 | 0.656 | O 63% |
| 79 | 14.34 to 14.68 | 1.12 | 0.10 | 0.652 | O 64% |
| 80 | 14.47 to 14.75 | 1.11 | 0.09 | 0.648 | O 64% |
| 81 | 14.55 to 14.86 | 1.09 | 0.08 | 0.643 | O 65% |
| 82 | 14.67 to 15.03 | 1.09 | 0.09 | 0.639 | O 65% |
| 83 | 14.79 to 15.14 | 1.09 | 0.07 | 0.633 | O 67% |
| 84 | 14.88 to 15.27 | 1.06 | 0.10 | 0.628 | O 68% |
| 85 | 14.95 to 15.41 | 1.03 | 0.11 | 0.624 | O 67% |
| 86 | 15.08 to 15.47 | 1.07 | 0.10 | 0.619 | O 66% |
| 87 | 15.15 to 15.69 | 1.07 | 0.06 | 0.615 | O 65% |
| 88 | 15.31 to 15.73 | 1.10 | 0.08 | 0.611 | O 65% |
| 89 | 15.43 to 15.95 | 1.12 | 0.08 | 0.606 | O 64% |
| 90 | 15.55 to 16.08 | 1.12 | 0.09 | 0.601 | O 64% |
| 91 | 15.77 to 16.19 | 1.11 | 0.11 | 0.596 | O 64% |
| 92 | 15.95 to 16.31 | 1.13 | 0.11 | 0.590 | O 62% |
| 93 | 16.09 to 16.46 | 1.15 | 0.08 | 0.585 | O 61% |
| 94 | 16.25 to 16.55 | 1.14 | 0.08 | 0.581 | O 61% |
| 95 | 16.30 to 16.70 | 1.16 | 0.08 | 0.575 | O 60% |
| 96 | 16.48 to 16.86 | 1.10 | 0.07 | 0.570 | O 61% |
| 97 | 16.62 to 17.01 | 1.11 | 0.09 | 0.565 | O 59% |
| 98 | 16.78 to 17.20 | 1.07 | 0.08 | 0.560 | O 62% |
| 99 | 16.87 to 17.36 | 1.04 | 0.08 | 0.553 | O 62% |
| 100 | 16.99 to 17.48 | 1.07 | 0.09 | 0.548 | O 61% |
| 101 | 17.13 to 17.72 | 1.05 | 0.08 | 0.541 | O 61% |
| 102 | 17.34 to 17.89 | 1.04 | 0.08 | 0.535 | O 58% |
| 103 | 17.57 to 17.97 | 1.03 | 0.07 | 0.529 | O 60% |
| 104 | 17.80 to 18.19 | 1.07 | 0.07 | 0.524 | O 60% |
| 105 | 17.88 to 18.25 | 1.05 | 0.07 | 0.519 | O 57% |
| 106 | 18.02 to 18.44 | 1.05 | 0.05 | 0.513 | O 59% |
| 107 | 18.21 to 18.67 | 1.05 | 0.06 | 0.507 | O 57% |
| 108 | 18.35 to 18.81 | 1.04 | 0.05 | 0.501 | O 59% |
| 109 | 18.58 to 18.95 | 1.05 | 0.06 | 0.495 | O 56% |
| 110 | 18.77 to 19.17 | 1.02 | 0.05 | 0.488 | O 54% |
| 111 | 18.94 to 19.47 | 1.04 | 0.06 | 0.481 | O 53% |
| 112 | 19.02 to 19.61 | 1.05 | 0.06 | 0.474 | O 52% |
| 113 | 19.17 to 19.79 | 1.09 | 0.05 | 0.468 | O 58% |
| 114 | 19.35 to 19.96 | 1.09 | 0.05 | 0.461 | O 61% |
| 115 | 19.47 to 20.29 | 1.06 | 0.06 | 0.454 | O 59% |
| 116 | 19.80 to 20.48 | 1.05 | 0.06 | 0.448 | O 60% |
| 117 | 21.29 to 21.76 | 1.21 | 0.04 | 0.403 | O 79% |
| 118 | 21.56 to 21.96 | 1.23 | 0.02 | 0.397 | O 79% |
| 119 | 21.75 to 22.13 | 1.22 | 0.03 | 0.391 | O 75% |
| 120 | 22.05 to 22.35 | 1.20 | 0.03 | 0.384 | O 74% |
| 121 | 22.17 to 22.64 | 1.21 | 0.04 | 0.378 | O 72% |
| 122 | 22.40 to 22.76 | 1.19 | 0.05 | 0.372 | O 70% |
| 123 | 22.52 to 22.90 | 1.22 | 0.03 | 0.368 | O 69% |
| 124 | 22.75 to 23.07 | 1.22 | 0.03 | 0.362 | O 72% |
| 125 | 22.92 to 23.35 | 1.23 | 0.03 | 0.356 | O 70% |
| 126 | 23.02 to 23.41 | 1.22 | 0.04 | 0.352 | O 69% |
| 127 | 23.38 to 23.83 | 1.15 | 0.03 | 0.343 | O 76% |
| 128 | 23.64 to 24.03 | 1.11 | 0.03 | 0.336 | O 77% |
| 129 | 23.97 to 24.26 | 1.09 | 0.04 | 0.327 | O 78% |
| 130 | 24.17 to 24.44 | 1.10 | 0.04 | 0.323 | O 78% |
| 131 | 24.36 to 24.70 | 1.13 | 0.05 | 0.315 | O 80% |
| 132 | 24.48 to 24.94 | 1.11 | 0.05 | 0.312 | O 79% |
| 133 | 24.59 to 25.23 | 1.09 | 0.03 | 0.307 | O 78% |
| 134 | 24.79 to 25.40 | 1.08 | 0.04 | 0.302 | O 76% |
| 135 | 24.99 to 25.61 | 1.07 | 0.02 | 0.297 | O 75% |
| 136 | 25.17 to 25.76 | 1.06 | 0.02 | 0.290 | O 74% |
| 137 | 25.54 to 26.27 | 1.05 | 0.02 | 0.280 | O 73% |
| 138 | 25.76 to 26.43 | 1.04 | 0.02 | 0.274 | O 71% |
| 139 | 26.20 to 26.68 | 1.03 | 0.02 | 0.267 | O 69% |
| 140 | 26.60 to 27.13 | 1.00 | 0.02 | 0.258 | O 68% |
| 141 | 27.93 to 28.28 | 1.69 | 0.02 | 0.232 | O 82% |
| 142 | 28.22 to 28.73 | 1.62 | 0.03 | 0.224 | O 79% |
| 143 | 28.72 to 29.56 | 1.43 | 0.02 | 0.213 | O 81% |
| 144 | 29.06 to 29.85 | 1.40 | 0.02 | 0.204 | O 78% |

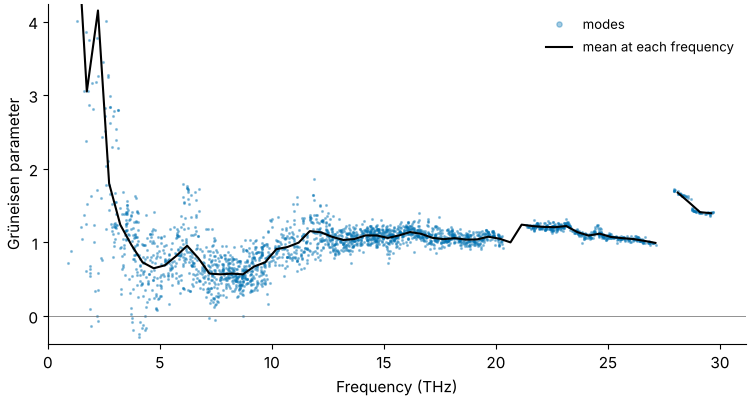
The volume Grüneisen parameters of 2,500 modes of ordering F2-1 picked at random from the mesh, of which 26 lie outside the plot. A positive one softens as the crystal swells. Modes with a negative one hold 0.7% of the heat capacity at 300 K.

#### Expansion to first order

Warming at a fixed cell builds up a thermal pressure, positive in compression, whose slope with temperature is Σ c·γᵢ/V over the modes, where c is a mode's heat capacity. Letting the cell yield turns that into α = S·Σ c·γ/V. At 300 K, Cv = 1.9949 k per atom and V = 10.950 Å³ per atom, so Cv/V = 2.5152 MPa/K.

| Direction | γ, weighted by heat capacity | Thermal pressure's slope (MPa/K) | α (10⁻⁶/K) |
| --- | --- | --- | --- |
| xx | 1.028 | 2.585 | 5.08 |
| yy | 1.043 | 2.624 | 4.78 |
| zz | 1.183 | 2.977 | 6.65 |
| yz | 0.000 | 0.000 | 0.00 |
| xz | 0.025 | 0.064 | 1.29 |
| xy | 0.000 | 0.000 | 0.00 |

The first three add up to a volume coefficient of 16.5×10⁻⁶/K, and the shears are engineering strains. The tensor's principal values are 4.8, 4.8, 6.9×10⁻⁶/K. Zero-point motion alone swells the static cell by 0.82% in volume. The heat capacity at constant pressure adds T·V·α·C·α, which is 0.0108 k per atom at 300 K.

| T (K) | γ = αBV/Cv | α along a (10⁻⁶/K) | along b | along c | α volume | Volume over the static one (%) | Cp (J/(K mol of atoms)) |
| --- | --- | --- | --- | --- | --- | --- | --- |
| 30 | 3.185 | 0.21 | 0.31 | 1.06 | 1.74 | 0.819 | 0.596 |
| 40 | 2.546 | 0.59 | 0.36 | 1.35 | 2.49 | 0.821 | 1.066 |
| 50 | 2.130 | 0.92 | 0.43 | 1.58 | 3.14 | 0.824 | 1.607 |
| 75 | 1.567 | 1.57 | 0.71 | 2.06 | 4.58 | 0.834 | 3.185 |
| 100 | 1.323 | 2.11 | 1.11 | 2.55 | 6.03 | 0.847 | 4.966 |
| 125 | 1.209 | 2.60 | 1.61 | 3.08 | 7.56 | 0.864 | 6.815 |
| 150 | 1.152 | 3.07 | 2.13 | 3.63 | 9.11 | 0.885 | 8.628 |
| 200 | 1.105 | 3.89 | 3.17 | 4.71 | 12.05 | 0.938 | 11.907 |
| 250 | 1.089 | 4.55 | 4.06 | 5.63 | 14.53 | 1.004 | 14.583 |
| 300 | 1.084 | 5.08 | 4.78 | 6.37 | 16.50 | 1.082 | 16.677 |
| 350 | 1.081 | 5.49 | 5.33 | 6.94 | 18.04 | 1.169 | 18.294 |
| 400 | 1.081 | 5.82 | 5.76 | 7.38 | 19.23 | 1.262 | 19.545 |
| 450 | 1.081 | 6.07 | 6.09 | 7.72 | 20.16 | 1.361 | 20.521 |
| 500 | 1.081 | 6.28 | 6.36 | 7.99 | 20.89 | 1.463 | 21.293 |
| 600 | 1.081 | 6.57 | 6.73 | 8.37 | 21.94 | 1.678 | 22.415 |
| 700 | 1.082 | 6.77 | 6.97 | 8.62 | 22.63 | 1.901 | 23.177 |
| 800 | 1.082 | 6.90 | 7.14 | 8.79 | 23.10 | 2.130 | 23.723 |
| 900 | 1.082 | 7.00 | 7.26 | 8.91 | 23.44 | 2.363 | 24.131 |
| 1000 | 1.082 | 7.07 | 7.35 | 9.00 | 23.69 | 2.598 | 24.450 |

Under 30 K the mesh is too coarse for the few modes that count.

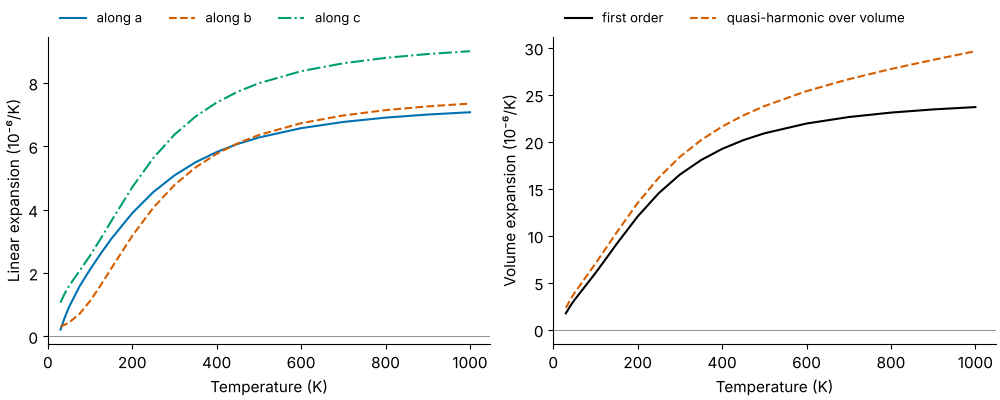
The coefficients of thermal expansion of ordering F2-1, along the conventional cell's axes to first order (left) and of its volume (right). The quasi-harmonic curve ends where its least free energy leaves the volumes in the fit, or at 1,000 K.

#### The quasi-harmonic approximation over volume

At each of these volumes the cell's shape and the atoms were relaxed in the static potential, and the phonons were calculated again. Energies are in meV per atom, the static one being measured from the static minimum.

| Change (%) | Volume (Å³/atom) | Static energy | Static pressure (GPa) | Lowest mode (THz) | Mean (THz) | Phonons' free energy at 0 K | 300 K | 600 K | 900 K | In the fit |
| --- | --- | --- | --- | --- | --- | --- | --- | --- | --- | --- |
| −3.5 | 10.567 | 7.35 | 6.335 | 0.66 | 14.471 | 89.77 | 72.15 | 7.42 | −91.98 | yes |
| −2.0 | 10.731 | 2.34 | 3.479 | 0.65 | 14.238 | 88.32 | 70.25 | 4.51 | −96.06 | yes |
| −1.0 | 10.841 | 0.57 | 1.695 | 0.65 | 14.085 | 87.38 | 69.01 | 2.60 | −98.75 | yes |
| 0.0 | 10.950 | 0.00 | 0.000 | 0.64 | 13.935 | 86.45 | 67.78 | 0.69 | −101.43 | yes |
| 1.0 | 11.060 | 0.55 | −1.609 | 0.63 | 13.788 | 85.53 | 66.57 | −1.20 | −104.09 | yes |
| 2.0 | 11.169 | 2.18 | −3.139 | 0.63 | 13.642 | 84.63 | 65.36 | −3.08 | −106.75 | yes |
| 3.5 | 11.334 | 6.52 | −5.293 | 0.62 | 13.429 | 83.30 | 63.53 | −5.97 | −110.84 | yes |
| 5.0 | 11.498 | 12.98 | −7.288 | 0.24 | 13.218 | 82.00 | 61.55 | −9.19 | −115.45 | yes |
| 7.0 | 11.717 | 24.63 | −9.717 | 1.00i | 12.938 | 80.28 | 59.96 | −10.89 | −117.21 | no |
| 9.5 | 11.991 | 41.86 | −11.253 | 0.57 | 12.765 | 79.19 | 58.46 | −13.70 | −121.68 | no |

Modes that are imaginary or under 0.1 THz are left out of the sums, and take their entropy with them. So the fit uses the longest run of volumes round the static one in which a real lowest mode keeps a third of its frequency, the share that is left out changes by under 0.05%, the cell relaxed, and the results lie on smooth curves.

The static energy is fitted by a third-order Birch–Murnaghan curve, which gives the calculated pressures within 0.01 GPa, and the phonons' free energy by a parabola, which misses it at 300 K by at most 0.065 meV per atom. Their sum F is least at the equilibrium volume. There B = V·∂²F/∂V², α = (∂s/∂V)/B with s the entropy, and Cp = Cv + T·V·B·α².

| T (K) | Volume (Å³/atom) | B (GPa) | α volume (10⁻⁶/K) | The same to first order | Cp (J/(K mol of atoms)) |
| --- | --- | --- | --- | --- | --- |
| 0 | 11.0408 | 161.7 | 0.0 | 0.0 | 0.000 |
| 50 | 11.0417 | 161.4 | 3.9 | 3.1 | 1.635 |
| 75 | 11.0431 | 161.1 | 5.5 | 4.6 | 3.225 |
| 100 | 11.0448 | 160.8 | 7.0 | 6.0 | 5.024 |
| 125 | 11.0471 | 160.5 | 8.7 | 7.6 | 6.892 |
| 150 | 11.0496 | 160.1 | 10.3 | 9.1 | 8.723 |
| 200 | 11.0562 | 159.3 | 13.5 | 12.0 | 12.029 |
| 250 | 11.0645 | 158.3 | 16.2 | 14.5 | 14.719 |
| 300 | 11.0741 | 157.3 | 18.4 | 16.5 | 16.821 |
| 350 | 11.0848 | 156.2 | 20.2 | 18.0 | 18.442 |
| 400 | 11.0964 | 155.1 | 21.6 | 19.2 | 19.696 |
| 450 | 11.1087 | 154.0 | 22.8 | 20.2 | 20.676 |
| 500 | 11.1215 | 152.9 | 23.8 | 20.9 | 21.451 |
| 600 | 11.1490 | 150.5 | 25.4 | 21.9 | 22.586 |
| 700 | 11.1781 | 148.1 | 26.7 | 22.6 | 23.367 |
| 800 | 11.2086 | 145.7 | 27.7 | 23.1 | 23.938 |
| 900 | 11.2402 | 143.2 | 28.7 | 23.4 | 24.379 |
| 1000 | 11.2730 | 140.7 | 29.6 | 23.7 | 24.738 |

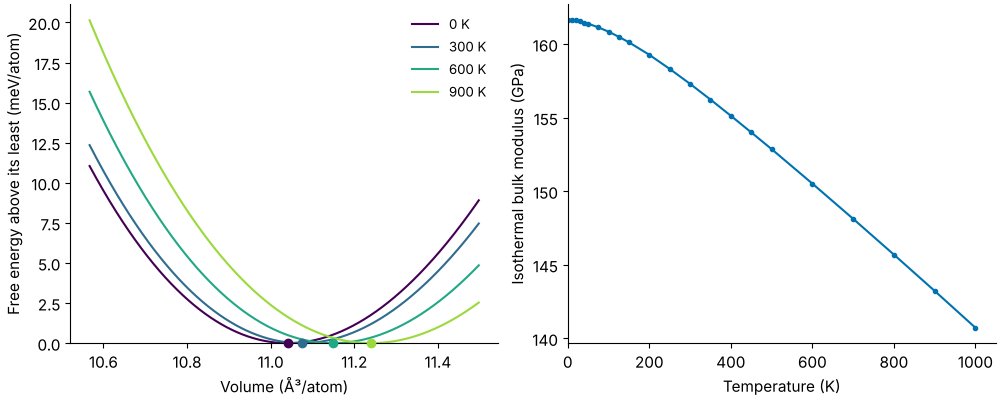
The fitted quasi-harmonic free energy of ordering F2-1 against volume, each curve measured from its own lowest value, with a dot on each minimum that lies inside the range (left). The bulk modulus is the curvature at the minimum (right).

#### Error bars

The first-order calculation was repeated with a supercell of 1632 atoms, a mesh of 8×6×4 and strains of ±1.0%. Its lowest mode is 0.76 THz. At 300 K the two runs give the following.

| Run | α along a (10⁻⁶/K) | along b | along c | α volume | γ = αBV/Cv | Static B (GPa) | Cp (J/(K mol of atoms)) | Entropy (J/(K mol of atoms)) |
| --- | --- | --- | --- | --- | --- | --- | --- | --- |
| Main | 5.08 | 4.78 | 6.37 | 16.50 | 1.08 | 165.14 | 16.68 | 14.29 |
| Repeated | 5.10 | 4.85 | 6.30 | 16.53 | 1.09 | 165.17 | 16.68 | 14.29 |

The fit over volume was repeated without an outer volume.

| Fit | B (GPa) | α volume (10⁻⁶/K) |
| --- | --- | --- |
| All volumes | 157.29 | 18.39 |
| Without the smallest | 156.15 | 18.30 |
| Without the largest | 159.10 | 17.57 |

| Value | Source | Arithmetic | Change |
| --- | --- | --- | --- |
| Volume expansion, first order (10⁻⁶/K) | supercell, mesh and strain | 16.53 − 16.50 | 0.03 |
| Volume expansion, first order (10⁻⁶/K) | the two theories | 18.39 − 16.50 | 1.89 |
| Volume expansion, quasi-harmonic over volume (10⁻⁶/K) | the two theories | 16.50 − 18.39 | −1.89 |
| Volume expansion, quasi-harmonic over volume (10⁻⁶/K) | the fit's range | 17.57 − 18.39 | −0.82 |
| Grüneisen parameter, αBV/Cv | supercell, mesh and strain | 1.09 − 1.08 | 0.01 |
| Grüneisen parameter, αBV/Cv | the two theories | 1.89 × 0.0657, which is BV/Cv in 10⁶ K | 0.12 |
| Cp (J/(K mol of atoms)) | supercell, mesh and strain | 16.68 − 16.68 | 0.00 |
| Cp (J/(K mol of atoms)) | the expansion's bar | 2 × 1.89/16.50 × 0.09, which is Cp − Cv | 0.02 |
| Vibrational entropy (J/(K mol of atoms)) | supercell, mesh and strain | 14.29 − 14.29 | 0.00 |
| Static bulk modulus (GPa) | supercell, mesh and strain | 165.17 − 165.14 | 0.03 |
| Bulk modulus, quasi-harmonic over volume (GPa) | the fit's range | 159.10 − 157.29 | 1.81 |

A value's bar is the root of the sum of the squares of its changes, and at least one in the last place that is printed.

### The polymorph's values

| At 300 K | Value | Error bar | The bar covers |
| --- | --- | --- | --- |
| Volume expansion, first order (10⁻⁶/K) | 16.5 | ±1.9 | supercell, mesh and strain; the two theories |
| Volume expansion, quasi-harmonic over volume (10⁻⁶/K) | 18.4 | ±2.1 | the two theories; the fit's range |
| Grüneisen parameter, αBV/Cv | 1.08 | ±0.12 | supercell, mesh and strain; the two theories |
| Cp (J/(K mol of atoms)) | 16.68 | ±0.02 | supercell, mesh and strain; the expansion's bar |
| Vibrational entropy (J/(K mol of atoms)) | 14.29 | ±0.01 | supercell, mesh and strain |
| Static bulk modulus (GPa) | 165.1 | ±0.1 | supercell, mesh and strain |
| Bulk modulus, quasi-harmonic over volume (GPa) | 157.3 | ±1.8 | the fit's range |
| Cp (J/(g K)) | 0.629 | ±0.001 | supercell, mesh and strain; the expansion's bar |
| Debye temperature of the hot limit, from the mean square frequency (K) | 967 | not calculated | nothing |

The linear expansion of ordering F2-1 at 300 K, to first order and in 10⁻⁶/K, is:

| Run | Along a | Along b | Along c | Least principal value | Middle | Greatest |
| --- | --- | --- | --- | --- | --- | --- |
| Main | 5.1 | 4.8 | 6.4 | 4.8 | 4.8 | 6.9 |
| Repeated with other settings | 5.1 | 4.8 | 6.3 | 4.8 | 4.9 | 6.8 |

As a test, six supercells were drawn from the harmonic phonons' own distribution of displacements, with zero-point motion. This is the rms force that the harmonic constants miss in them, as a share of the whole, at the first of 100, 300 and 600 K where it passes 40%. The test's supercell is smaller than the phonons', and has harmonic constants of its own. A large share need not shift an element's mean frequency much.

| T (K) | All atoms of ordering F2-1 | O | Al | K | Gd |
| --- | --- | --- | --- | --- | --- |
| 600 | 29% | 27% | 28% | 27% | 53% |

Ordering F2-2's thermal expansion couldn't be calculated. In the learned potential 0.50% of its harmonic modes are imaginary beyond 0.3i THz, down to 1.94i THz, in a supercell of 3456 atoms. Most of those modes are interpolated between the supercell's own wave vectors. At q = (1/2, −1/2, −1/2) in the conventional cell's reciprocal axes, interpolation gives 1.96i THz, and a supercell that holds that wave vector gives 1.95i THz. So the structure may distort when cold. Values that start from harmonic phonons are given only where that share is at most 0.3%. Thermal motion may still hold the structure, which only dynamics can show. No bar covers anharmonicity beyond the quasi-harmonic level or the functional's error. The potential has no spins, so magnetic order, its heat capacity and its coupling to the lattice are left out. For Gd in ordering F2-1 53% of the rms force isn't harmonic at 600 K, so that element's motion is rough from there. No separate long-range electric term is added to the phonons, so the splitting of longitudinal from transverse optical modes is missing at Γ and rough near it. Values above room temperature assume that the phase survives.

## Inelastic neutron scattering of polymorph F2

The phonons here are calculated in the learned interatomic potential that was used for the structure search.

A neutron that creates a phonon loses that phonon's energy, so the scattering at each momentum transfer Q maps the spectrum. For one mode of angular frequency ω and eigenvector e, the strength is |Σ b·exp(−Q·U·Q/2)·(Q·e)/√m|²·(n + 1)·ħ/(2ω). Σ runs over the primitive cell's N atoms, b is the natural element's coherent scattering length in pymatgen's table, U the atom's mean square displacement, m its mass and n the mode's occupation. The dynamical matrix is taken at Q with the atoms' positions in its phases, so e already holds the phase factor through which the atoms interfere. S(Q, E) is the sum of the strengths in an energy bin, averaged over the directions of Q, and divided by N and by the bin's width. Modes under 0.1 THz are left out.

Polymorph F2 is an ensemble of orderings, and the values are those of ordering F2-1 (C2, 48 atoms) alone. It stands for 90% of the weight at 300 K, which is its own and that of any other orderings that weren't calculated and are assigned to it. It is periodic, so disorder among the sites isn't included.

### Ordering F2-1

The phonons are the learned potential's, from a supercell of 3456 atoms. In each of 40 shells of Q, 0.25 1/Å thick, 100 vectors were drawn at random. The table gives S(Q, E) in thousandths of fm² per meV and atom, averaged over ranges of Q in 1/Å. Empty rows are skipped. Below the optical modes the scattering comes from few of the vectors, and is the least sure. Warming fills the low modes, but its thermal factor also weakens every one-phonon line, so the warm spectrum can lie under the cold one at high energies.

| Energy (meV) | 20 K, Q 0 to 2 | 20 K, Q 2 to 4 | 20 K, Q 4 to 6 | 20 K, Q 6 to 8 | 20 K, Q 8 to 10 | 300 K, Q 2 to 10 |
| --- | --- | --- | --- | --- | --- | --- |
| 0.0 to 2.6 | 0.0 | 0.6 | 0.4 | 0.4 | 6.9 | 16.7 |
| 2.6 to 5.2 | 0.5 | 5.6 | 11.5 | 20.8 | 26.5 | 60.5 |
| 5.2 to 7.9 | 1.1 | 7.5 | 22.3 | 33.1 | 49.0 | 78.8 |
| 7.9 to 10.5 | 0.6 | 4.8 | 15.4 | 24.8 | 37.4 | 50.0 |
| 10.5 to 13.1 | 0.5 | 6.2 | 16.7 | 28.9 | 46.0 | 51.5 |
| 13.1 to 15.7 | 0.7 | 8.3 | 24.3 | 43.7 | 58.9 | 56.8 |
| 15.7 to 18.3 | 0.8 | 8.5 | 25.2 | 46.8 | 66.0 | 55.6 |
| 18.3 to 21.0 | 0.6 | 7.0 | 22.0 | 37.4 | 50.8 | 42.4 |
| 21.0 to 23.6 | 0.6 | 6.3 | 21.7 | 36.5 | 47.7 | 39.2 |
| 23.6 to 26.2 | 0.7 | 8.3 | 23.9 | 42.4 | 62.6 | 45.2 |
| 26.2 to 28.8 | 0.9 | 9.4 | 27.5 | 43.1 | 65.1 | 45.8 |
| 28.8 to 31.4 | 0.8 | 9.8 | 28.4 | 49.2 | 69.1 | 47.6 |
| 31.4 to 34.1 | 0.8 | 10.3 | 29.7 | 50.5 | 74.4 | 48.2 |
| 34.1 to 36.7 | 0.7 | 9.7 | 27.5 | 50.4 | 71.5 | 45.0 |
| 36.7 to 39.3 | 0.7 | 8.5 | 23.3 | 41.9 | 61.8 | 37.5 |
| 39.3 to 41.9 | 0.5 | 5.9 | 16.0 | 30.0 | 42.3 | 25.3 |
| 41.9 to 44.5 | 0.5 | 5.8 | 15.2 | 26.8 | 38.3 | 22.6 |
| 44.5 to 47.2 | 0.5 | 5.0 | 12.2 | 21.5 | 32.8 | 18.4 |
| 47.2 to 49.8 | 0.5 | 5.7 | 15.1 | 26.4 | 40.8 | 22.3 |
| 49.8 to 52.4 | 0.7 | 6.7 | 17.4 | 32.1 | 48.3 | 26.0 |
| 52.4 to 55.0 | 0.8 | 6.6 | 17.4 | 33.5 | 47.4 | 25.9 |
| 55.0 to 57.6 | 0.9 | 6.6 | 17.1 | 32.3 | 46.9 | 25.0 |
| 57.6 to 60.3 | 1.0 | 6.9 | 16.9 | 31.5 | 46.0 | 24.6 |
| 60.3 to 62.9 | 1.2 | 6.1 | 16.3 | 30.6 | 47.0 | 24.0 |
| 62.9 to 65.5 | 1.2 | 5.8 | 15.1 | 28.9 | 43.4 | 22.3 |
| 65.5 to 68.1 | 0.9 | 4.8 | 12.8 | 23.0 | 36.8 | 18.4 |
| 68.1 to 70.7 | 0.8 | 4.4 | 11.9 | 20.8 | 34.2 | 16.9 |
| 70.7 to 73.4 | 0.7 | 3.7 | 9.6 | 16.3 | 26.9 | 13.3 |
| 73.4 to 76.0 | 0.7 | 4.0 | 10.3 | 18.3 | 30.4 | 14.7 |
| 76.0 to 78.6 | 0.5 | 3.1 | 8.1 | 14.2 | 22.5 | 11.1 |
| 78.6 to 81.2 | 0.5 | 2.9 | 6.9 | 12.8 | 20.5 | 10.0 |
| 81.2 to 83.8 | 0.5 | 2.5 | 6.6 | 11.1 | 19.5 | 9.2 |
| 83.8 to 86.5 | 0.0 | 0.3 | 0.6 | 1.2 | 1.6 | 0.8 |
| 86.5 to 89.1 | 0.1 | 0.4 | 0.9 | 1.8 | 3.0 | 1.4 |
| 89.1 to 91.7 | 0.5 | 3.0 | 7.3 | 13.3 | 20.9 | 10.2 |
| 91.7 to 94.3 | 0.6 | 3.4 | 7.9 | 14.9 | 23.6 | 11.4 |
| 94.3 to 97.0 | 0.4 | 2.8 | 6.5 | 12.2 | 19.9 | 9.4 |
| 97.0 to 99.6 | 0.4 | 2.0 | 4.7 | 8.8 | 14.2 | 6.7 |
| 99.6 to 102.2 | 0.7 | 2.9 | 7.2 | 13.8 | 20.9 | 10.2 |
| 102.2 to 104.8 | 0.7 | 2.8 | 6.7 | 13.4 | 20.4 | 9.8 |
| 104.8 to 107.4 | 0.3 | 1.6 | 3.6 | 7.9 | 12.7 | 5.9 |
| 107.4 to 110.1 | 0.3 | 1.8 | 4.1 | 9.0 | 13.7 | 6.4 |
| 110.1 to 112.7 | 0.1 | 0.9 | 1.8 | 4.3 | 5.4 | 2.8 |
| 115.3 to 117.9 | 0.3 | 1.4 | 3.2 | 6.0 | 10.0 | 4.5 |
| 117.9 to 120.5 | 0.2 | 1.1 | 2.4 | 4.6 | 7.3 | 2.9 |
| 120.5 to 123.2 | 0.1 | 0.7 | 1.7 | 3.0 | 4.6 | 1.9 |
| 123.2 to 125.8 | 0.0 | 0.0 | 0.1 | 0.1 | 0.1 | 0.1 |

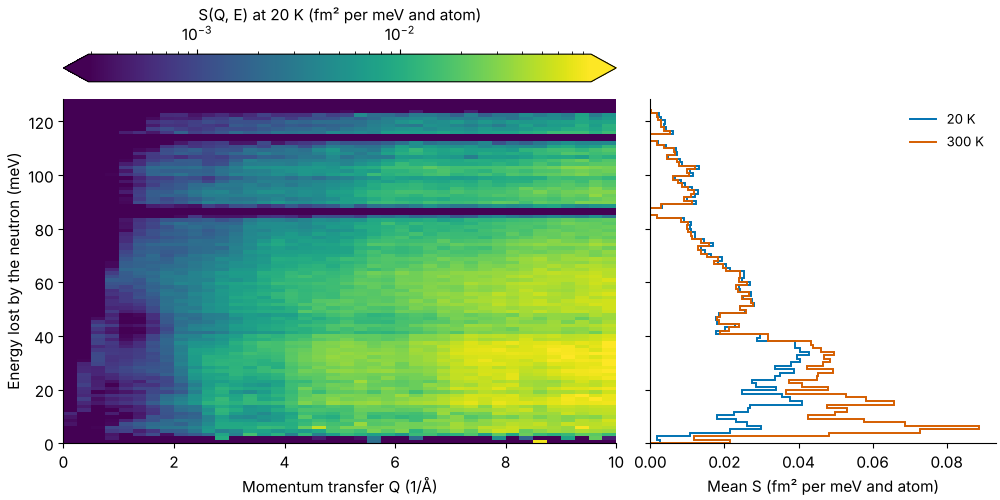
The coherent one-phonon scattering by a powder of ordering F2-1 at 20 K (left, on a logarithmic scale), and its mean over Q from 2 to 10 1/Å at two temperatures (right). The speckle comes from sampling 100 vectors in each shell of Q.

These are the peaks of the mean spectrum at 20 K. A peak is a bin, 1.31 meV wide, that stands over three combined standard errors above the dip between it and any higher one. The search starts after the first bin that lies wholly above 0.1 THz, and at most the ten highest are listed.

| Energy (meV) | THz | S (fm² per meV and atom) | Standard error of S over ten batches of directions |
| --- | --- | --- | --- |
| 5.9 | 1.43 | 0.0298 | ±0.0012 |
| 15.1 | 3.64 | 0.0408 | ±0.0008 |
| 20.3 | 4.91 | 0.0339 | ±0.0012 |
| 26.9 | 6.49 | 0.0388 | ±0.0006 |
| 33.4 | 8.08 | 0.0429 | ±0.0007 |
| 43.9 | 10.61 | 0.0228 | ±0.0005 |
| 51.8 | 12.51 | 0.0280 | ±0.0004 |
| 55.7 | 13.46 | 0.0272 | ±0.0005 |
| 59.6 | 14.41 | 0.0268 | ±0.0004 |
| 68.8 | 16.63 | 0.0194 | ±0.0003 |

### Limits

As a test, six supercells were drawn from the harmonic phonons' own distribution of displacements, with zero-point motion. This is the rms force that the harmonic constants miss in them, as a share of the whole, at the first of 100, 300 and 600 K where it passes 40%. The test's supercell is smaller than the phonons', and has harmonic constants of its own. A large share need not shift an element's mean frequency much.

| T (K) | All atoms of ordering F2-1 | O | Al | K | Gd |
| --- | --- | --- | --- | --- | --- |
| 600 | 29% | 27% | 28% | 27% | 53% |

Ordering F2-2 gives no value. In the learned potential 0.50% of its harmonic modes are imaginary beyond 0.3i THz, down to 1.94i THz, in a supercell of 3456 atoms. Most of those modes are interpolated between the supercell's own wave vectors. At q = (1/2, −1/2, −1/2) in the conventional cell's reciprocal axes, interpolation gives 1.96i THz, and a supercell that holds that wave vector gives 1.95i THz. So the structure may distort when cold. Values that start from harmonic phonons are given only where that share is at most 0.3%. Thermal motion may still hold the structure, which only dynamics can show. The bars cover the sampling alone. Incoherent scattering, absorption, scattering by several phonons and the modes' widths are left out, as is which Q and E an instrument can reach. For Gd in ordering F2-1 53% of the rms force isn't harmonic at 600 K, so that element's motion is rough from there. No separate long-range electric term is added to the phonons, so the splitting of longitudinal from transverse optical modes is missing at Γ and rough near it. Neutrons are strongly absorbed by natural Gd, and that absorption is left out. The potential has no spins, and magnetic scattering is left out. The scattering length of Gd is complex and depends on energy, and one real number is used for it.

## Powder patterns and thermal motion of polymorph F2

DFT here is VASP in r²SCAN+rVV10.

The phonons here are calculated in the learned interatomic potential that was used for the structure search.

A powder pattern is how a laboratory would recognise the phase. The lines' places follow from the cell by Bragg's law, λ = 2d sin θ, and their strengths from the structure factor F = Σ f·exp(−2π² g·U·g)·exp(2πi g·r), summed over the atoms. Here g is the reciprocal vector of length 1/d, r an atom's place, U its tensor of mean square displacements, and f its scattering strength. For X-rays f starts at the atomic number and falls with sin θ/λ, and for neutrons it's a fixed length, which doesn't grow with the atomic number. Both come from standard tables for neutral, natural atoms. The wavelength is set to λ = 1.5406 Å (copper Kα₁) throughout.

Polymorph F2 is an ensemble of orderings. Patterns were simulated for ordering F2-1 (C2, 48 atoms) and ordering F2-2 (Cm, 48 atoms), which stand for 90% and 10% of its weight at 300 K, each for itself and for any uncalculated orderings that are assigned to it. The drawn pattern is their sum with those weights. Each is a periodic ordering, so disorder within a crystal isn't included.

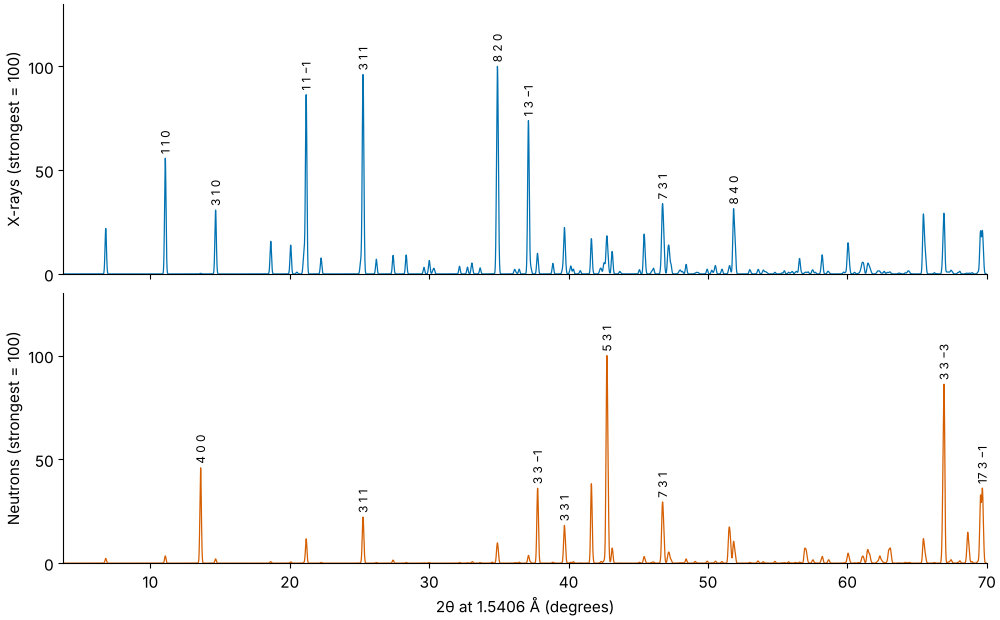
The calculated powder pattern of ordering F2-1 and ordering F2-2, added by their weights as separate crystallites, for X-rays (top) and neutrons (bottom). Lines are given a full width of 0.12°, and some strong peaks are labelled, in the conventional cell of ordering F2-1, by the reflection that adds the most at their top. Every ordering is drawn in its static cell, since not all have an expansion. None has thermal factors, for the same reason.

### Ordering F2-1

DFT's static cell, in C2, has a = 26.442, b = 8.387 and c = 4.837 Å, with α = 90.0°, β = 100.4° and γ = 90.0°. The thermal strain comes from the learned potential's phonons in twelve strained cells. To first order it is the elastic compliance times Σ E·γ/V, where E is a mode's energy with its zero-point part, γ its Grüneisen tensor and V the volume. At 300 K that gives 0.32%, 0.35% and 0.40% along a, b and c. The cell then has a = 26.526, b = 8.416 and c = 4.856 Å, with α = 90.0°, β = 100.3° and γ = 90.0°, which is 1.1% larger in volume. The fractional coordinates are left as DFT's.

#### Thermal motion

An atom of mass m has U = Σ E·e·e*/(m·ω²), averaged over the mesh's wave vectors and summed over the branches, where E is a mode's energy with its zero-point part and e the atom's part of its eigenvector. These come from the learned potential's harmonic phonons, on a mesh of 12×6×4. A finite mesh misses a little of the longest waves' motion. At 300 K the distinct sites have the following, in Å², with B = 8π²U for the mean.

| Element and Wyckoff letter | x | y | z | Least U | Middle | Greatest | Mean U | B |
| --- | --- | --- | --- | --- | --- | --- | --- | --- |
| O c | 0.6243 | 0.4717 | 0.6564 | 0.0028 | 0.0084 | 0.0426 | 0.0179 | 1.42 |
| O c | 0.7130 | 0.0019 | 0.8618 | 0.0035 | 0.0036 | 0.0066 | 0.0045 | 0.36 |
| O c | 0.9602 | 0.8327 | 0.2789 | 0.0033 | 0.0039 | 0.0081 | 0.0051 | 0.40 |
| O c | 0.9568 | 0.6890 | 0.7863 | 0.0036 | 0.0042 | 0.0061 | 0.0046 | 0.37 |
| O c | 0.7119 | 0.8372 | 0.3734 | 0.0033 | 0.0038 | 0.0070 | 0.0047 | 0.37 |
| O c | 0.7100 | 0.6779 | 0.8740 | 0.0036 | 0.0039 | 0.0067 | 0.0047 | 0.37 |
| O c | 0.9554 | 0.0021 | 0.8137 | 0.0038 | 0.0043 | 0.0093 | 0.0058 | 0.46 |
| O c | 0.7963 | 0.0008 | 0.6481 | 0.0039 | 0.0046 | 0.0086 | 0.0057 | 0.45 |
| O c | 0.7909 | 0.6826 | 0.6088 | 0.0035 | 0.0040 | 0.0073 | 0.0049 | 0.39 |
| O c | 0.7939 | 0.8243 | 0.0980 | 0.0036 | 0.0041 | 0.0059 | 0.0045 | 0.36 |
| O c | 0.6257 | 0.0506 | 0.1009 | 0.0028 | 0.0073 | 0.0101 | 0.0067 | 0.53 |
| O c | 0.9581 | 0.3336 | 0.7847 | 0.0036 | 0.0040 | 0.0060 | 0.0045 | 0.36 |
| O c | 0.9614 | 0.1783 | 0.2886 | 0.0036 | 0.0038 | 0.0074 | 0.0049 | 0.39 |
| O c | 0.9618 | 0.5077 | 0.3045 | 0.0033 | 0.0038 | 0.0066 | 0.0046 | 0.36 |
| Al c | 0.6914 | 0.0102 | 0.1838 | 0.0029 | 0.0035 | 0.0037 | 0.0034 | 0.26 |
| Al c | 0.9414 | 0.0070 | 0.4418 | 0.0030 | 0.0036 | 0.0042 | 0.0036 | 0.28 |
| Al c | 0.8093 | 0.0002 | 0.3028 | 0.0031 | 0.0036 | 0.0040 | 0.0036 | 0.28 |
| Al c | 0.7510 | 0.1712 | 0.7596 | 0.0028 | 0.0033 | 0.0050 | 0.0037 | 0.29 |
| Al a | 0.0000 | 0.8410 | 0.0000 | 0.0029 | 0.0032 | 0.0040 | 0.0034 | 0.27 |
| Al c | 0.7496 | 0.8372 | 0.7414 | 0.0030 | 0.0032 | 0.0042 | 0.0035 | 0.27 |
| Al a | 0.0000 | 0.1780 | 0.0000 | 0.0030 | 0.0033 | 0.0054 | 0.0039 | 0.31 |
| Al c | 0.9404 | 0.5081 | 0.9410 | 0.0030 | 0.0035 | 0.0037 | 0.0034 | 0.27 |
| Al b | 0.0000 | 0.3412 | 0.5000 | 0.0029 | 0.0031 | 0.0042 | 0.0034 | 0.27 |
| Al b | 0.0000 | 0.6719 | 0.5000 | 0.0029 | 0.0032 | 0.0044 | 0.0035 | 0.28 |
| K c | 0.6252 | 0.8432 | 0.6260 | 0.0058 | 0.0110 | 0.0143 | 0.0104 | 0.82 |
| Gd c | 0.6249 | 0.3303 | 0.1112 | 0.0048 | 0.0074 | 0.0143 | 0.0088 | 0.70 |

| T (K) | Mean U of O | Mean U of Al | Mean U of K | Mean U of Gd |
| --- | --- | --- | --- | --- |
| 0 | 0.0028 | 0.0017 | 0.0031 | 0.0014 |
| 100 | 0.0033 | 0.0020 | 0.0043 | 0.0032 |
| 200 | 0.0045 | 0.0027 | 0.0072 | 0.0059 |
| 300 | 0.0060 | 0.0035 | 0.0104 | 0.0088 |
| 400 | 0.0075 | 0.0044 | 0.0136 | 0.0117 |
| 600 | 0.0108 | 0.0064 | 0.0202 | 0.0175 |
| 900 | 0.0159 | 0.0094 | 0.0302 | 0.0262 |

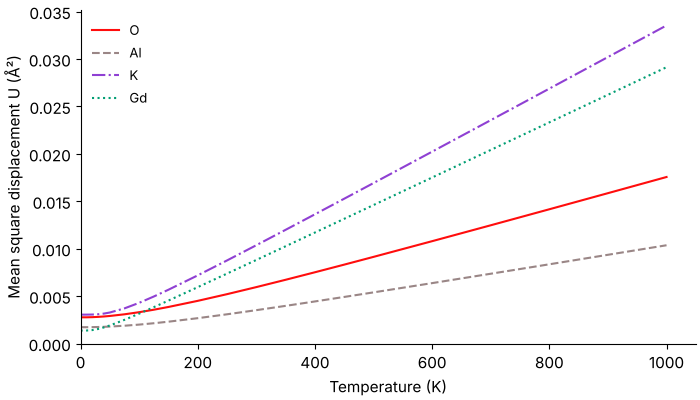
The harmonic mean square displacement along one direction in ordering F2-1, averaged over directions and over each element's atoms. What remains at 0 K is zero-point motion.

#### The strongest X-ray line, worked through

For 1 1 0, d = 8.0097 Å, so 2θ = 11.04° and sin θ/λ = 0.0624 per Å. Each element's sum is over its atoms in the calculated cell of 48, and holds their phases and thermal factors.

| Element | f (electrons) | Sum, real part | Imaginary part |
| --- | --- | --- | --- |
| O | 7.69 | 0.276 | −0.907 |
| Al | 12.17 | −0.016 | −0.025 |
| K | 17.85 | −0.778 | 1.172 |
| Gd | 61.90 | 0.682 | −1.237 |

Adding f times each sum gives |F| = 69.8 electrons. The line's strength is |F|² times the number of equivalent reflections, 4, times the Lorentz and polarisation factor (1 + cos²2θ)/(sin²θ·cos θ) = 213.3. Neutrons have the same form without the factor 1 + cos²2θ.

#### Lines

From 2θ = 3.1° to 70°, 173 distinct reflections reach 1% of the strongest for X-rays or for neutrons. These are the 150 strongest. Reflections that overlap are listed apart.

| h k l | d (Å) | 2θ (°) | Equivalents | X-ray F (electrons) | X-ray strength (strongest = 100) | Neutron F (fm) | Neutron strength (strongest = 100) |
| --- | --- | --- | --- | --- | --- | --- | --- |
| 1 1 0 | 8.0097 | 11.04 | 4 | 69.8 | 100.0 | 9.6 | 5.8 |
| 4 0 0 | 6.5237 | 13.56 | 2 | 8.6 | 0.5 | 57.6 | 69.3 |
| 3 1 0 | 6.0484 | 14.63 | 4 | 68.9 | 55.0 | 9.7 | 3.4 |
| 0 0 1 | 4.7774 | 18.56 | 2 | 74.4 | 19.7 | 10.3 | 1.2 |
| 2 0 −1 | 4.7713 | 18.58 | 2 | 49.2 | 8.6 | 1.8 | 0.0 |
| 5 1 0 | 4.4354 | 20.00 | 4 | 63.5 | 24.6 | 7.4 | 1.1 |
| 2 0 1 | 4.2466 | 20.90 | 2 | 53.0 | 7.8 | 4.2 | 0.2 |
| 4 0 −1 | 4.2338 | 20.97 | 2 | 68.2 | 12.9 | 7.3 | 0.5 |
| 0 2 0 | 4.2080 | 21.10 | 2 | 124.8 | 42.5 | 23.0 | 4.6 |
| 1 1 −1 | 4.2062 | 21.10 | 4 | 133.2 | 96.9 | 26.9 | 12.7 |
| 4 0 1 | 3.5616 | 24.98 | 2 | 66.9 | 8.6 | 7.2 | 0.3 |
| 6 0 −1 | 3.5489 | 25.07 | 2 | 48.7 | 4.5 | 1.8 | 0.0 |
| 3 1 1 | 3.5401 | 25.14 | 4 | 124.7 | 58.9 | 32.0 | 12.8 |
| 4 2 0 | 3.5362 | 25.16 | 4 | 116.0 | 50.8 | 29.2 | 10.6 |
| 5 1 −1 | 3.5302 | 25.21 | 4 | 125.1 | 59.0 | 32.0 | 12.8 |
| 7 1 0 | 3.4084 | 26.12 | 4 | 59.6 | 12.4 | 6.6 | 0.5 |
| 8 0 0 | 3.2619 | 27.32 | 2 | 95.1 | 14.4 | 20.9 | 2.3 |
| 0 2 1 | 3.1577 | 28.24 | 4 | 54.2 | 8.7 | 3.9 | 0.1 |
| 2 2 −1 | 3.1560 | 28.25 | 4 | 49.7 | 7.3 | 5.8 | 0.3 |
| 2 2 1 | 2.9891 | 29.87 | 4 | 40.9 | 4.4 | 6.7 | 0.4 |
| 4 2 −1 | 2.9846 | 29.91 | 4 | 53.7 | 7.6 | 3.6 | 0.1 |
| 6 0 1 | 2.9622 | 30.15 | 2 | 41.6 | 2.2 | 2.6 | 0.0 |
| 8 0 −1 | 2.9520 | 30.25 | 2 | 56.8 | 4.1 | 1.9 | 0.0 |
| 1 3 0 | 2.7893 | 32.06 | 4 | 53.9 | 6.6 | 8.4 | 0.6 |
| 9 1 0 | 2.7413 | 32.64 | 4 | 51.0 | 5.6 | 6.4 | 0.3 |
| 4 2 1 | 2.7185 | 32.92 | 4 | 58.1 | 7.2 | 6.4 | 0.3 |
| 6 2 −1 | 2.7129 | 32.99 | 4 | 37.8 | 3.0 | 11.2 | 0.9 |
| 3 3 0 | 2.6699 | 33.54 | 4 | 50.5 | 5.2 | 7.9 | 0.5 |
| 7 1 1 | 2.5815 | 34.72 | 4 | 182.6 | 63.3 | 28.8 | 5.7 |
| 8 2 0 | 2.5780 | 34.77 | 4 | 191.5 | 69.4 | 31.4 | 6.7 |
| 9 1 −1 | 2.5738 | 34.83 | 4 | 183.6 | 63.5 | 29.1 | 5.7 |
| 8 0 1 | 2.4934 | 35.99 | 2 | 63.0 | 3.5 | 8.5 | 0.2 |
| 5 3 0 | 2.4710 | 36.33 | 4 | 48.6 | 4.1 | 10.9 | 0.7 |
| 1 3 −1 | 2.4292 | 36.98 | 4 | 220.0 | 80.0 | 22.0 | 2.9 |
| 2 0 −2 | 2.4281 | 36.99 | 2 | 223.1 | 41.1 | 26.7 | 2.2 |
| 6 2 1 | 2.4222 | 37.09 | 4 | 46.0 | 3.5 | 10.3 | 0.6 |
| 8 2 −1 | 2.4166 | 37.17 | 4 | 49.8 | 4.1 | 8.2 | 0.4 |
| 1 3 1 | 2.3889 | 37.62 | 4 | 61.9 | 6.1 | 57.7 | 19.5 |
| 0 0 2 | 2.3887 | 37.63 | 2 | 37.6 | 1.1 | 56.0 | 9.2 |
| 3 3 −1 | 2.3874 | 37.65 | 4 | 61.9 | 6.1 | 57.9 | 19.7 |
| 4 0 −2 | 2.3856 | 37.68 | 2 | 37.8 | 1.1 | 55.9 | 9.2 |
| 1 1 −2 | 2.3244 | 38.71 | 4 | 61.5 | 5.6 | 9.0 | 0.5 |
| 3 1 −2 | 2.3230 | 38.73 | 4 | 43.3 | 2.8 | 6.3 | 0.2 |
| 11 1 0 | 2.2833 | 39.43 | 4 | 48.0 | 3.3 | 7.4 | 0.3 |
| 2 0 2 | 2.2783 | 39.52 | 2 | 95.9 | 6.6 | 45.2 | 5.5 |
| 3 3 1 | 2.2778 | 39.53 | 4 | 94.1 | 12.6 | 40.5 | 8.8 |
| 5 3 −1 | 2.2751 | 39.58 | 4 | 93.8 | 12.5 | 40.6 | 8.8 |
| 6 0 −2 | 2.2730 | 39.62 | 2 | 94.9 | 6.4 | 43.2 | 5.0 |
| 1 1 2 | 2.2553 | 39.94 | 4 | 40.2 | 2.3 | 7.3 | 0.3 |
| 5 1 −2 | 2.2514 | 40.01 | 4 | 59.7 | 4.9 | 9.1 | 0.4 |
| 7 3 0 | 2.2415 | 40.20 | 4 | 54.4 | 4.1 | 14.9 | 1.2 |
| 12 0 0 | 2.1746 | 41.49 | 2 | 209.3 | 28.0 | 155.0 | 59.2 |
| 8 2 1 | 2.1451 | 42.09 | 4 | 48.7 | 2.9 | 5.8 | 0.2 |
| 10 2 −1 | 2.1401 | 42.19 | 4 | 54.5 | 3.7 | 16.3 | 1.3 |
| 3 1 2 | 2.1326 | 42.35 | 4 | 66.7 | 5.4 | 14.7 | 1.0 |
| 12 0 −1 | 2.1286 | 42.43 | 2 | 69.1 | 2.9 | 18.0 | 0.8 |
| 7 1 −2 | 2.1272 | 42.46 | 4 | 47.6 | 2.8 | 14.8 | 1.0 |
| 4 0 2 | 2.1233 | 42.54 | 2 | 115.8 | 8.1 | 117.3 | 32.4 |
| 5 3 1 | 2.1224 | 42.56 | 4 | 93.2 | 10.5 | 115.6 | 63.0 |
| 7 3 −1 | 2.1192 | 42.63 | 4 | 93.1 | 10.4 | 115.1 | 62.2 |
| 8 0 −2 | 2.1169 | 42.68 | 2 | 114.5 | 7.9 | 116.1 | 31.6 |
| 0 4 0 | 2.1040 | 42.95 | 2 | 112.7 | 7.5 | 38.7 | 3.5 |
| 2 2 −2 | 2.1031 | 42.97 | 4 | 93.1 | 10.3 | 40.2 | 7.5 |
| 9 3 0 | 2.0161 | 44.92 | 4 | 57.3 | 3.5 | 12.9 | 0.7 |
| 2 2 2 | 2.0035 | 45.22 | 4 | 98.8 | 10.3 | 17.4 | 1.3 |
| 4 4 0 | 2.0024 | 45.25 | 4 | 113.9 | 13.7 | 22.9 | 2.2 |
| 6 2 −2 | 1.9999 | 45.31 | 4 | 99.4 | 10.4 | 18.4 | 1.4 |
| 5 1 2 | 1.9807 | 45.77 | 4 | 43.6 | 2.0 | 11.0 | 0.5 |
| 9 1 −2 | 1.9746 | 45.92 | 4 | 66.5 | 4.5 | 14.9 | 0.9 |
| 13 1 0 | 1.9525 | 46.47 | 4 | 64.3 | 4.1 | 19.1 | 1.5 |
| 6 0 2 | 1.9511 | 46.51 | 2 | 154.7 | 11.8 | 69.8 | 9.8 |
| 7 3 1 | 1.9499 | 46.54 | 4 | 154.3 | 23.5 | 67.1 | 18.1 |
| 9 3 −1 | 1.9466 | 46.62 | 4 | 154.9 | 23.6 | 66.3 | 17.6 |
| 10 0 −2 | 1.9444 | 46.68 | 2 | 157.5 | 12.2 | 71.0 | 10.1 |
| 11 1 1 | 1.9341 | 46.94 | 4 | 103.2 | 10.3 | 31.2 | 3.9 |
| 12 2 0 | 1.9319 | 47.00 | 4 | 96.2 | 8.9 | 26.4 | 2.8 |
| 13 1 −1 | 1.9293 | 47.06 | 4 | 106.5 | 10.9 | 33.3 | 4.4 |
| 0 4 1 | 1.9255 | 47.16 | 4 | 68.7 | 4.5 | 21.6 | 1.8 |
| 2 4 −1 | 1.9251 | 47.17 | 4 | 55.1 | 2.9 | 13.2 | 0.7 |
| 10 2 1 | 1.9036 | 47.74 | 4 | 43.2 | 1.7 | 8.6 | 0.3 |
| 12 2 −1 | 1.8994 | 47.85 | 4 | 54.4 | 2.7 | 6.2 | 0.1 |
| 2 4 1 | 1.8853 | 48.23 | 4 | 57.3 | 3.0 | 18.0 | 1.2 |
| 4 4 −1 | 1.8842 | 48.26 | 4 | 74.3 | 5.0 | 23.0 | 2.0 |
| 1 3 −2 | 1.8318 | 49.74 | 4 | 62.1 | 3.3 | 15.6 | 0.9 |
| 7 1 2 | 1.8207 | 50.06 | 4 | 56.6 | 2.7 | 6.9 | 0.2 |
| 4 4 1 | 1.8115 | 50.33 | 4 | 62.0 | 3.2 | 14.6 | 0.8 |
| 11 3 0 | 1.8114 | 50.33 | 4 | 48.8 | 2.0 | 6.7 | 0.2 |
| 6 4 −1 | 1.8098 | 50.38 | 4 | 49.6 | 2.0 | 13.3 | 0.6 |
| 5 3 −2 | 1.7954 | 50.81 | 4 | 62.8 | 3.2 | 16.0 | 0.9 |
| 8 0 2 | 1.7808 | 51.26 | 2 | 31.1 | 0.4 | 59.6 | 6.1 |
| 9 3 1 | 1.7796 | 51.30 | 4 | 53.0 | 2.2 | 61.7 | 13.1 |
| 11 3 −1 | 1.7764 | 51.40 | 4 | 51.3 | 2.1 | 59.9 | 12.3 |
| 12 0 −2 | 1.7745 | 51.46 | 2 | 30.8 | 0.4 | 58.7 | 5.9 |
| 6 2 2 | 1.7701 | 51.59 | 4 | 172.6 | 23.3 | 44.3 | 6.6 |
| 8 4 0 | 1.7681 | 51.66 | 4 | 167.9 | 22.0 | 50.1 | 8.5 |
| 10 2 −2 | 1.7651 | 51.75 | 4 | 175.3 | 23.9 | 46.0 | 7.2 |
| 3 3 2 | 1.7334 | 52.77 | 4 | 63.3 | 3.0 | 12.8 | 0.5 |
| 6 4 1 | 1.7153 | 53.37 | 4 | 54.4 | 2.1 | 20.7 | 1.4 |
| 8 4 −1 | 1.7133 | 53.43 | 4 | 54.2 | 2.1 | 10.7 | 0.4 |
| 15 1 0 | 1.7036 | 53.76 | 4 | 56.9 | 2.3 | 17.5 | 1.0 |
| 12 2 1 | 1.6992 | 53.91 | 4 | 46.2 | 1.5 | 4.8 | 0.1 |
| 13 1 −2 | 1.6605 | 55.28 | 4 | 61.1 | 2.5 | 12.3 | 0.5 |
| 9 3 −2 | 1.6453 | 55.83 | 4 | 53.7 | 1.9 | 5.7 | 0.1 |
| 16 0 0 | 1.6309 | 56.37 | 2 | 190.8 | 11.6 | 23.1 | 0.8 |
| 10 0 2 | 1.6228 | 56.68 | 2 | 26.7 | 0.2 | 45.9 | 3.1 |
| 11 3 1 | 1.6216 | 56.72 | 4 | 27.8 | 0.5 | 49.7 | 7.2 |
| 13 3 −1 | 1.6188 | 56.83 | 4 | 29.6 | 0.6 | 49.3 | 7.1 |
| 14 0 −2 | 1.6171 | 56.90 | 2 | 29.9 | 0.3 | 44.7 | 2.9 |
| 8 4 1 | 1.6080 | 57.25 | 4 | 57.6 | 2.1 | 16.3 | 0.8 |
| 10 4 −1 | 1.6059 | 57.33 | 4 | 57.1 | 2.0 | 26.7 | 2.0 |
| 1 5 −1 | 1.5904 | 57.94 | 4 | 81.0 | 3.9 | 13.9 | 0.5 |
| 2 4 −2 | 1.5901 | 57.95 | 4 | 96.4 | 5.6 | 25.9 | 1.9 |
| 3 1 −3 | 1.5896 | 57.97 | 4 | 86.4 | 4.5 | 27.6 | 2.1 |
| 2 4 2 | 1.5457 | 59.78 | 4 | 96.0 | 5.2 | 24.4 | 1.6 |
| 1 1 3 | 1.5457 | 59.78 | 4 | 87.1 | 4.3 | 25.8 | 1.8 |
| 3 5 1 | 1.5455 | 59.79 | 4 | 83.7 | 3.9 | 13.7 | 0.5 |
| 5 5 −1 | 1.5447 | 59.82 | 4 | 85.8 | 4.1 | 15.9 | 0.7 |
| 6 4 −2 | 1.5440 | 59.85 | 4 | 94.4 | 5.0 | 21.2 | 1.2 |
| 7 1 −3 | 1.5432 | 59.89 | 4 | 88.6 | 4.4 | 25.3 | 1.7 |
| 11 1 2 | 1.5242 | 60.71 | 4 | 56.5 | 1.7 | 9.5 | 0.2 |
| 15 1 1 | 1.5222 | 60.80 | 4 | 89.4 | 4.3 | 30.1 | 2.4 |
| 16 2 0 | 1.5207 | 60.87 | 4 | 84.4 | 3.8 | 32.1 | 2.7 |
| 17 1 −1 | 1.5191 | 60.94 | 4 | 91.1 | 4.5 | 30.4 | 2.4 |
| 10 2 2 | 1.5141 | 61.16 | 4 | 78.3 | 3.3 | 47.7 | 5.9 |
| 12 4 0 | 1.5121 | 61.25 | 4 | 97.2 | 5.0 | 42.5 | 4.7 |
| 14 2 −2 | 1.5094 | 61.37 | 4 | 80.1 | 3.4 | 45.7 | 5.4 |
| 12 4 −1 | 1.4964 | 61.97 | 4 | 60.0 | 1.9 | 22.0 | 1.2 |
| 3 1 3 | 1.4947 | 62.04 | 4 | 31.1 | 0.5 | 24.1 | 1.5 |
| 6 2 −3 | 1.4877 | 62.37 | 4 | 57.3 | 1.7 | 5.4 | 0.1 |
| 12 0 2 | 1.4811 | 62.68 | 2 | 18.4 | 0.1 | 48.7 | 3.0 |
| 13 3 1 | 1.4800 | 62.73 | 4 | 36.7 | 0.7 | 48.7 | 5.9 |
| 15 3 −1 | 1.4775 | 62.85 | 4 | 37.5 | 0.7 | 49.9 | 6.2 |
| 16 0 −2 | 1.4760 | 62.92 | 2 | 15.6 | 0.1 | 45.8 | 2.6 |
| 2 2 3 | 1.4525 | 64.05 | 4 | 55.5 | 1.5 | 8.3 | 0.2 |
| 5 1 3 | 1.4309 | 65.14 | 4 | 142.9 | 9.5 | 38.0 | 3.4 |
| 6 4 2 | 1.4306 | 65.15 | 4 | 142.1 | 9.4 | 42.0 | 4.2 |
| 7 5 1 | 1.4302 | 65.18 | 4 | 161.8 | 12.1 | 47.0 | 5.2 |
| 9 5 −1 | 1.4289 | 65.24 | 4 | 162.3 | 12.2 | 46.9 | 5.2 |
| 10 4 −2 | 1.4280 | 65.29 | 4 | 144.0 | 9.6 | 42.5 | 4.3 |
| 11 1 −3 | 1.4270 | 65.34 | 4 | 145.2 | 9.7 | 38.7 | 3.5 |
| 0 6 0 | 1.4027 | 66.62 | 2 | 280.9 | 17.4 | 200.0 | 45.9 |
| 3 3 −3 | 1.4021 | 66.65 | 4 | 282.8 | 35.3 | 208.9 | 100.0 |
| 12 4 1 | 1.3925 | 67.17 | 4 | 62.5 | 1.7 | 22.6 | 1.2 |
| 1 3 3 | 1.3716 | 68.33 | 4 | 9.1 | 0.0 | 65.2 | 9.4 |
| 4 6 0 | 1.3713 | 68.35 | 4 | 24.2 | 0.2 | 74.9 | 12.4 |
| 7 3 −3 | 1.3699 | 68.43 | 4 | 10.4 | 0.0 | 64.2 | 9.1 |
| 14 0 2 | 1.3561 | 69.22 | 2 | 228.3 | 10.6 | 126.4 | 17.4 |
| 15 3 1 | 1.3552 | 69.28 | 4 | 226.0 | 20.8 | 119.1 | 30.8 |
| 17 3 −1 | 1.3529 | 69.41 | 4 | 228.1 | 21.1 | 120.6 | 31.6 |
| 18 0 −2 | 1.3517 | 69.49 | 2 | 228.1 | 10.5 | 121.2 | 15.9 |

### Ordering F2-2

DFT's static cell, in Cm, has a = 9.692, b = 25.963 and c = 4.845 Å, with α = 90.0°, β = 120.0° and γ = 90.0°. No thermal expansion could be calculated for it, so that cell is used, and a warm sample's lines would shift.

Its harmonic phonons in the learned potential aren't all real as interpolated, so no thermal factors are applied, and the lines at high angles are too strong.

#### The strongest X-ray line, worked through

For 0 2 0, d = 12.9814 Å, so 2θ = 6.80° and sin θ/λ = 0.0385 per Å. Each element's sum is over its atoms in the calculated cell of 48, and holds their phases.

| Element | f (electrons) | Sum, real part | Imaginary part |
| --- | --- | --- | --- |
| O | 7.88 | −0.004 | 2.219 |
| Al | 12.66 | −0.001 | 0.416 |
| K | 18.50 | 0.004 | −2.000 |
| Gd | 63.12 | −0.004 | 2.000 |

Adding f times each sum gives |F| = 112.0 electrons. The line's strength is |F|² times the number of equivalent reflections, 2, times the Lorentz and polarisation factor (1 + cos²2θ)/(sin²θ·cos θ) = 565.0. Neutrons have the same form without the factor 1 + cos²2θ.

#### Lines

From 2θ = 3.1° to 70°, 107 distinct reflections reach 1% of the strongest for X-rays or for neutrons. Reflections that overlap are listed apart.

| h k l | d (Å) | 2θ (°) | Equivalents | X-ray F (electrons) | X-ray strength (strongest = 100) | Neutron F (fm) | Neutron strength (strongest = 100) |
| --- | --- | --- | --- | --- | --- | --- | --- |
| 0 2 0 | 12.9814 | 6.80 | 2 | 112.0 | 100.0 | 20.0 | 48.1 |
| 0 4 0 | 6.4907 | 13.63 | 2 | 8.4 | 0.1 | 57.5 | 100.0 |
| 0 6 0 | 4.3271 | 20.51 | 2 | 68.1 | 3.9 | 0.4 | 0.0 |
| 2 0 0 | 4.1966 | 21.15 | 2 | 131.6 | 13.8 | 27.2 | 9.5 |
| 2 0 −1 | 4.1965 | 21.15 | 2 | 131.6 | 13.8 | 27.3 | 9.6 |
| 0 0 1 | 4.1957 | 21.16 | 2 | 131.0 | 13.7 | 27.1 | 9.4 |
| 2 2 0 | 3.9932 | 22.24 | 4 | 87.3 | 10.9 | 9.3 | 2.0 |
| 2 2 −1 | 3.9931 | 22.25 | 4 | 87.0 | 10.9 | 9.5 | 2.1 |
| 0 2 1 | 3.9924 | 22.25 | 4 | 86.9 | 10.8 | 9.3 | 2.0 |
| 2 4 0 | 3.5242 | 25.25 | 4 | 124.1 | 17.0 | 31.9 | 18.4 |
| 2 4 −1 | 3.5241 | 25.25 | 4 | 124.1 | 16.9 | 31.8 | 18.4 |
| 0 4 1 | 3.5237 | 25.25 | 4 | 123.6 | 16.8 | 31.6 | 18.2 |
| 0 8 0 | 3.2454 | 27.46 | 2 | 102.7 | 4.9 | 14.7 | 1.7 |
| 2 6 0 | 3.0126 | 29.63 | 4 | 75.5 | 4.5 | 6.2 | 0.5 |
| 2 6 −1 | 3.0126 | 29.63 | 4 | 75.3 | 4.4 | 6.2 | 0.5 |
| 0 6 1 | 3.0122 | 29.63 | 4 | 75.0 | 4.4 | 5.9 | 0.5 |
| 0 10 0 | 2.5963 | 34.52 | 2 | 40.1 | 0.5 | 45.7 | 10.5 |
| 2 8 0 | 2.5673 | 34.92 | 4 | 186.8 | 19.2 | 27.4 | 7.4 |
| 2 8 −1 | 2.5673 | 34.92 | 4 | 186.4 | 19.1 | 27.5 | 7.5 |
| 0 8 1 | 2.5671 | 34.92 | 4 | 186.3 | 19.1 | 27.2 | 7.3 |
| 4 0 −1 | 2.4230 | 37.07 | 2 | 232.7 | 13.1 | 30.0 | 4.0 |
| 2 0 1 | 2.4226 | 37.08 | 2 | 233.0 | 13.1 | 30.2 | 4.0 |
| 2 0 −2 | 2.4225 | 37.08 | 2 | 231.3 | 12.9 | 29.7 | 3.9 |
| 4 2 −1 | 2.3819 | 37.74 | 4 | 92.3 | 3.9 | 57.2 | 28.0 |
| 2 2 1 | 2.3815 | 37.74 | 4 | 92.3 | 4.0 | 57.4 | 28.2 |
| 2 2 −2 | 2.3814 | 37.74 | 4 | 90.8 | 3.8 | 57.7 | 28.5 |
| 4 4 −1 | 2.2701 | 39.67 | 4 | 105.8 | 4.6 | 53.2 | 22.1 |
| 2 4 1 | 2.2697 | 39.68 | 4 | 105.7 | 4.6 | 53.2 | 22.1 |
| 2 4 −2 | 2.2696 | 39.68 | 4 | 104.1 | 4.5 | 52.9 | 21.8 |
| 2 10 0 | 2.2080 | 40.84 | 4 | 76.7 | 2.3 | 6.8 | 0.3 |
| 2 10 −1 | 2.2079 | 40.84 | 4 | 76.4 | 2.3 | 6.8 | 0.3 |
| 0 10 1 | 2.2078 | 40.84 | 4 | 76.1 | 2.3 | 6.5 | 0.3 |
| 0 12 0 | 2.1636 | 41.71 | 2 | 199.8 | 7.4 | 137.1 | 67.2 |
| 4 6 −1 | 2.1142 | 42.73 | 4 | 115.5 | 4.7 | 112.4 | 86.5 |
| 2 6 1 | 2.1139 | 42.74 | 4 | 115.6 | 4.7 | 112.3 | 86.4 |
| 2 6 −2 | 2.1138 | 42.74 | 4 | 115.3 | 4.7 | 112.2 | 86.2 |
| 4 0 0 | 2.0983 | 43.07 | 2 | 106.5 | 2.0 | 47.0 | 7.5 |
| 4 0 −2 | 2.0982 | 43.08 | 2 | 104.3 | 1.9 | 46.2 | 7.2 |
| 0 0 2 | 2.0979 | 43.08 | 2 | 105.4 | 1.9 | 46.6 | 7.3 |
| 4 2 0 | 2.0714 | 43.66 | 4 | 69.9 | 1.6 | 5.4 | 0.2 |
| 4 2 −2 | 2.0714 | 43.66 | 4 | 68.1 | 1.6 | 4.6 | 0.1 |
| 0 2 2 | 2.0710 | 43.67 | 4 | 68.6 | 1.6 | 5.1 | 0.2 |
| 4 4 0 | 1.9966 | 45.39 | 4 | 109.0 | 3.6 | 25.3 | 4.0 |
| 4 4 −2 | 1.9965 | 45.39 | 4 | 106.9 | 3.5 | 24.5 | 3.7 |
| 0 4 2 | 1.9962 | 45.40 | 4 | 107.9 | 3.6 | 25.2 | 3.9 |
| 4 8 −1 | 1.9416 | 46.75 | 4 | 165.8 | 7.9 | 83.1 | 40.5 |
| 2 8 1 | 1.9414 | 46.75 | 4 | 166.0 | 7.9 | 83.2 | 40.5 |
| 2 8 −2 | 1.9413 | 46.76 | 4 | 164.5 | 7.8 | 82.5 | 39.9 |
| 2 12 0 | 1.9231 | 47.23 | 4 | 104.5 | 3.1 | 33.1 | 6.3 |
| 2 12 −1 | 1.9231 | 47.23 | 4 | 104.6 | 3.1 | 33.4 | 6.4 |
| 0 12 1 | 1.9230 | 47.23 | 4 | 104.0 | 3.0 | 33.2 | 6.3 |
| 4 6 0 | 1.8881 | 48.16 | 4 | 80.2 | 1.7 | 16.9 | 1.6 |
| 4 6 −2 | 1.8880 | 48.16 | 4 | 78.5 | 1.7 | 16.8 | 1.6 |
| 0 6 2 | 1.8877 | 48.17 | 4 | 79.0 | 1.7 | 17.1 | 1.6 |
| 0 14 0 | 1.8545 | 49.09 | 2 | 115.1 | 1.7 | 81.0 | 17.7 |
| 4 10 −1 | 1.7715 | 51.55 | 4 | 118.5 | 3.2 | 71.1 | 25.1 |
| 2 10 1 | 1.7713 | 51.56 | 4 | 118.5 | 3.2 | 71.2 | 25.2 |
| 2 10 −2 | 1.7712 | 51.56 | 4 | 117.0 | 3.1 | 71.0 | 25.1 |
| 4 8 0 | 1.7621 | 51.84 | 4 | 178.1 | 7.2 | 44.7 | 9.9 |
| 4 8 −2 | 1.7621 | 51.85 | 4 | 177.4 | 7.1 | 45.0 | 10.0 |
| 0 8 2 | 1.7618 | 51.85 | 4 | 177.1 | 7.1 | 45.0 | 10.0 |
| 2 14 0 | 1.6963 | 54.02 | 4 | 73.7 | 1.1 | 10.3 | 0.5 |
| 2 14 −1 | 1.6963 | 54.02 | 4 | 73.5 | 1.1 | 10.5 | 0.5 |
| 0 14 1 | 1.6962 | 54.02 | 4 | 73.2 | 1.1 | 10.2 | 0.5 |
| 0 16 0 | 1.6227 | 56.68 | 2 | 205.3 | 3.9 | 40.5 | 3.5 |
| 4 12 −1 | 1.6139 | 57.02 | 4 | 49.8 | 0.5 | 29.6 | 3.7 |
| 2 12 1 | 1.6137 | 57.02 | 4 | 49.9 | 0.5 | 29.5 | 3.7 |
| 2 12 −2 | 1.6137 | 57.02 | 4 | 48.5 | 0.4 | 30.1 | 3.8 |
| 6 0 −1 | 1.5862 | 58.11 | 2 | 85.2 | 0.6 | 22.2 | 1.0 |
| 6 0 −2 | 1.5862 | 58.11 | 2 | 104.2 | 0.9 | 45.8 | 4.3 |
| 4 0 1 | 1.5860 | 58.11 | 2 | 104.7 | 1.0 | 46.1 | 4.4 |
| 2 0 −3 | 1.5859 | 58.12 | 2 | 101.3 | 0.9 | 44.8 | 4.1 |
| 6 4 −1 | 1.5409 | 59.99 | 4 | 98.4 | 1.6 | 33.5 | 4.4 |
| 6 4 −2 | 1.5409 | 59.99 | 4 | 93.5 | 1.4 | 25.2 | 2.5 |
| 4 4 1 | 1.5407 | 59.99 | 4 | 94.1 | 1.4 | 25.3 | 2.5 |
| 4 4 −3 | 1.5407 | 60.00 | 4 | 96.5 | 1.5 | 33.2 | 4.3 |
| 2 4 2 | 1.5406 | 60.00 | 4 | 97.5 | 1.5 | 33.3 | 4.3 |
| 2 4 −3 | 1.5405 | 60.00 | 4 | 91.1 | 1.4 | 24.3 | 2.3 |
| 2 16 0 | 1.5135 | 61.19 | 4 | 98.1 | 1.5 | 32.3 | 4.0 |
| 2 16 −1 | 1.5135 | 61.19 | 4 | 97.9 | 1.5 | 32.0 | 3.9 |
| 0 16 1 | 1.5134 | 61.19 | 4 | 97.7 | 1.5 | 31.9 | 3.9 |
| 4 12 0 | 1.5063 | 61.51 | 4 | 92.5 | 1.3 | 50.9 | 9.8 |
| 4 12 −2 | 1.5063 | 61.51 | 4 | 90.7 | 1.3 | 50.4 | 9.6 |
| 0 12 2 | 1.5061 | 61.52 | 4 | 91.5 | 1.3 | 50.7 | 9.7 |
| 6 6 −1 | 1.4893 | 62.29 | 4 | 78.1 | 0.9 | 27.3 | 2.8 |
| 4 6 −3 | 1.4891 | 62.30 | 4 | 76.0 | 0.9 | 27.4 | 2.8 |
| 2 6 2 | 1.4891 | 62.30 | 4 | 77.2 | 0.9 | 27.2 | 2.7 |
| 4 14 −1 | 1.4727 | 63.07 | 4 | 29.5 | 0.1 | 58.2 | 12.3 |
| 2 14 1 | 1.4726 | 63.08 | 4 | 29.6 | 0.1 | 58.1 | 12.3 |
| 2 14 −2 | 1.4726 | 63.08 | 4 | 28.4 | 0.1 | 58.7 | 12.5 |
| 6 8 −1 | 1.4251 | 65.44 | 4 | 158.8 | 3.4 | 40.9 | 5.8 |
| 6 8 −2 | 1.4251 | 65.44 | 4 | 152.3 | 3.1 | 33.8 | 3.9 |
| 4 8 1 | 1.4250 | 65.44 | 4 | 153.5 | 3.2 | 33.7 | 3.9 |
| 4 8 −3 | 1.4249 | 65.45 | 4 | 156.4 | 3.3 | 41.4 | 5.9 |
| 2 8 2 | 1.4249 | 65.45 | 4 | 157.9 | 3.4 | 40.8 | 5.7 |
| 2 8 −3 | 1.4248 | 65.45 | 4 | 151.6 | 3.1 | 34.3 | 4.1 |
| 6 0 0 | 1.3989 | 66.82 | 2 | 311.3 | 6.2 | 230.6 | 88.9 |
| 6 0 −3 | 1.3988 | 66.83 | 2 | 307.5 | 6.1 | 229.0 | 87.8 |
| 0 0 3 | 1.3986 | 66.84 | 2 | 307.7 | 6.1 | 229.2 | 87.9 |
| 4 14 0 | 1.3896 | 67.33 | 4 | 61.6 | 0.5 | 18.1 | 1.1 |
| 0 14 2 | 1.3894 | 67.34 | 4 | 60.5 | 0.5 | 17.7 | 1.0 |
| 6 4 0 | 1.3675 | 68.57 | 4 | 15.0 | 0.0 | 55.0 | 9.8 |
| 6 4 −3 | 1.3674 | 68.57 | 4 | 11.3 | 0.0 | 56.7 | 10.4 |
| 0 4 3 | 1.3672 | 68.58 | 4 | 11.5 | 0.0 | 56.5 | 10.3 |
| 4 16 −1 | 1.3483 | 69.68 | 4 | 237.3 | 6.6 | 141.0 | 62.8 |
| 2 16 1 | 1.3482 | 69.69 | 4 | 237.4 | 6.6 | 141.0 | 62.8 |
| 2 16 −2 | 1.3482 | 69.69 | 4 | 236.1 | 6.6 | 140.8 | 62.7 |

### Limits

As a test, six supercells were drawn from the harmonic phonons' own distribution of displacements, with zero-point motion. This is the rms force that the harmonic constants miss in them, as a share of the whole, at the first of 100, 300 and 600 K where it passes 40%. The test's supercell is smaller than the phonons', and has harmonic constants of its own. A large share need not shift an element's mean frequency much.

| T (K) | All atoms of ordering F2-1 | O | Al | K | Gd |
| --- | --- | --- | --- | --- | --- |
| 600 | 29% | 27% | 28% | 27% | 53% |

Texture, absorption, anomalous scattering and diffuse scattering are left out. No thermal factors or expansion could be calculated for ordering F2-2, since too many of its interpolated phonons in the learned potential are imaginary. Each ordering is periodic, so lines that come only from its order would be weaker, broader or absent in a disordered sample. The neutron pattern is the nuclei's alone, with no magnetic lines. Neutrons are strongly absorbed by natural Gd, and that absorption is left out. For Gd in ordering F2-1 53% of the rms force isn't harmonic at 600 K, so that element's motion is rough from there. No separate long-range electric term is added to the phonons, so the splitting of longitudinal from transverse optical modes is missing at Γ and rough near it.

DFT did not finish relaxing ordering F2-1, so its peaks' angles, and their shifts in the learned potential's cell, are for a cell that isn't at DFT's minimum.

## Local structure and the atoms' vibrations of polymorph F2

The phonons here are calculated in the learned interatomic potential that was used for the structure search.

Total scattering and X-ray absorption fine structure see distances between atoms, blurred by vibration. Neighbours tend to move together, so the blur is less than their separate motions would give. For two atoms joined by the unit vector d, the mean square relative displacement is σ² = d·U₁·d + d·U₂·d − 2⟨(d·u₁)(d·u₂)⟩, where U is an atom's own mean square displacement and the last term is summed over all the phonons with their phases.

Polymorph F2 is an ensemble of orderings, and the values are those of ordering F2-1 (C2, 48 atoms) alone. It stands for 90% of the weight at 300 K, which is its own and that of any other orderings that weren't calculated and are assigned to it. It is periodic, so disorder among the sites isn't included.

### Ordering F2-1

The phonons are the learned potential's, from a supercell of 3456 atoms and a mesh of 12×6×4 wave vectors. Distances are those of its static structure, with no thermal expansion.

#### Near contacts

Each row is a set of contacts that symmetry makes equal, in the first shell of its two elements. Two elements are listed if their shortest distance is within 1.25 times the larger of their nearest-neighbour distances. A shell ends at the widest gap in their distances that begins within 1.35 times the shortest. σ² is in Å². The last column is the share of the two atoms' separate motion at 300 K that their moving together removes.

| Pair | Length (Å) | In the primitive cell | σ² at 20 K | σ² at 100 K | σ² at 200 K | σ² at 300 K | σ² at 450 K | σ² at 600 K | Correlation |
| --- | --- | --- | --- | --- | --- | --- | --- | --- | --- |
| Al–O | 1.738 | 2 | 0.0021 | 0.0021 | 0.0022 | 0.0023 | 0.0027 | 0.0032 | 62% |
| Al–O | 1.739 | 2 | 0.0021 | 0.0021 | 0.0022 | 0.0023 | 0.0026 | 0.0030 | 68% |
| Al–O | 1.742 | 2 | 0.0021 | 0.0021 | 0.0022 | 0.0023 | 0.0027 | 0.0031 | 60% |
| Al–O | 1.743 | 2 | 0.0021 | 0.0021 | 0.0022 | 0.0024 | 0.0028 | 0.0033 | 61% |
| Al–O | 1.744 | 2 | 0.0022 | 0.0022 | 0.0022 | 0.0024 | 0.0027 | 0.0031 | 67% |
| Al–O | 1.744 | 2 | 0.0022 | 0.0022 | 0.0022 | 0.0023 | 0.0027 | 0.0031 | 67% |
| Al–O | 1.746 | 2 | 0.0022 | 0.0022 | 0.0022 | 0.0024 | 0.0027 | 0.0032 | 67% |
| Al–O | 1.747 | 2 | 0.0022 | 0.0022 | 0.0022 | 0.0024 | 0.0027 | 0.0032 | 66% |
| Al–O | 1.750 | 2 | 0.0022 | 0.0022 | 0.0023 | 0.0024 | 0.0028 | 0.0032 | 66% |
| Al–O | 1.755 | 2 | 0.0022 | 0.0022 | 0.0023 | 0.0024 | 0.0028 | 0.0033 | 60% |
| Al–O | 1.763 | 2 | 0.0023 | 0.0023 | 0.0024 | 0.0025 | 0.0029 | 0.0035 | 68% |
| Al–O | 1.768 | 2 | 0.0023 | 0.0023 | 0.0024 | 0.0026 | 0.0030 | 0.0036 | 69% |
| Al–O | 1.770 | 2 | 0.0023 | 0.0023 | 0.0024 | 0.0026 | 0.0030 | 0.0036 | 64% |
| Al–O | 1.771 | 2 | 0.0023 | 0.0024 | 0.0025 | 0.0027 | 0.0031 | 0.0037 | 63% |
| Al–O | 1.777 | 2 | 0.0024 | 0.0024 | 0.0025 | 0.0026 | 0.0031 | 0.0037 | 64% |
| Al–O | 1.781 | 2 | 0.0024 | 0.0024 | 0.0025 | 0.0027 | 0.0032 | 0.0038 | 63% |
| Al–O | 1.838 | 2 | 0.0027 | 0.0027 | 0.0028 | 0.0031 | 0.0038 | 0.0045 | 55% |
| Al–O | 1.853 | 2 | 0.0028 | 0.0028 | 0.0030 | 0.0034 | 0.0042 | 0.0051 | 49% |
| Al–O | 1.855 | 2 | 0.0028 | 0.0028 | 0.0030 | 0.0033 | 0.0041 | 0.0049 | 53% |
| Al–O | 1.860 | 2 | 0.0029 | 0.0029 | 0.0030 | 0.0034 | 0.0042 | 0.0051 | 52% |
| Al–O | 1.868 | 2 | 0.0029 | 0.0030 | 0.0032 | 0.0036 | 0.0044 | 0.0055 | 53% |
| Al–O | 1.874 | 2 | 0.0029 | 0.0030 | 0.0032 | 0.0036 | 0.0045 | 0.0055 | 50% |
| Al–O | 1.874 | 2 | 0.0029 | 0.0029 | 0.0031 | 0.0035 | 0.0043 | 0.0053 | 50% |
| Al–O | 1.877 | 2 | 0.0029 | 0.0030 | 0.0032 | 0.0037 | 0.0046 | 0.0056 | 49% |
| Al–O | 1.879 | 2 | 0.0029 | 0.0030 | 0.0032 | 0.0036 | 0.0045 | 0.0055 | 48% |
| Al–O | 1.879 | 2 | 0.0030 | 0.0031 | 0.0034 | 0.0038 | 0.0048 | 0.0060 | 50% |
| Al–O | 1.882 | 2 | 0.0030 | 0.0031 | 0.0033 | 0.0037 | 0.0047 | 0.0058 | 50% |
| Al–O | 1.888 | 2 | 0.0031 | 0.0032 | 0.0034 | 0.0040 | 0.0050 | 0.0062 | 48% |
| Al–O | 1.889 | 2 | 0.0030 | 0.0031 | 0.0033 | 0.0038 | 0.0048 | 0.0059 | 47% |
| Al–O | 1.894 | 2 | 0.0032 | 0.0033 | 0.0035 | 0.0040 | 0.0051 | 0.0063 | 50% |
| Al–O | 1.904 | 2 | 0.0032 | 0.0032 | 0.0035 | 0.0041 | 0.0052 | 0.0064 | 45% |
| Al–O | 1.909 | 2 | 0.0033 | 0.0034 | 0.0039 | 0.0045 | 0.0059 | 0.0073 | 46% |
| Al–O | 1.914 | 2 | 0.0033 | 0.0035 | 0.0040 | 0.0048 | 0.0062 | 0.0078 | 41% |
| Al–O | 1.915 | 2 | 0.0033 | 0.0034 | 0.0037 | 0.0043 | 0.0054 | 0.0068 | 46% |
| Al–O | 1.922 | 2 | 0.0035 | 0.0036 | 0.0041 | 0.0049 | 0.0063 | 0.0080 | 41% |
| Al–O | 1.950 | 2 | 0.0037 | 0.0038 | 0.0043 | 0.0052 | 0.0068 | 0.0086 | 39% |
| Al–O | 1.953 | 2 | 0.0038 | 0.0039 | 0.0045 | 0.0055 | 0.0072 | 0.0091 | 34% |
| Al–O | 1.957 | 2 | 0.0040 | 0.0041 | 0.0048 | 0.0059 | 0.0079 | 0.0100 | 34% |
| Al–O | 2.005 | 2 | 0.0045 | 0.0048 | 0.0060 | 0.0077 | 0.0105 | 0.0135 | 29% |
| Al–O | 2.007 | 2 | 0.0046 | 0.0050 | 0.0062 | 0.0080 | 0.0109 | 0.0141 | 26% |
| K–O | 2.685 | 2 | 0.0048 | 0.0052 | 0.0070 | 0.0092 | 0.0129 | 0.0167 | 26% |
| K–O | 2.723 | 2 | 0.0051 | 0.0057 | 0.0078 | 0.0104 | 0.0147 | 0.0192 | 26% |
| K–O | 2.738 | 2 | 0.0051 | 0.0058 | 0.0080 | 0.0107 | 0.0152 | 0.0198 | 20% |
| K–O | 2.752 | 2 | 0.0053 | 0.0060 | 0.0083 | 0.0112 | 0.0158 | 0.0206 | 20% |
| K–O | 2.770 | 2 | 0.0054 | 0.0063 | 0.0088 | 0.0120 | 0.0170 | 0.0222 | 24% |
| K–O | 2.786 | 2 | 0.0054 | 0.0061 | 0.0085 | 0.0115 | 0.0163 | 0.0213 | 20% |
| K–O | 2.872 | 2 | 0.0068 | 0.0081 | 0.0122 | 0.0169 | 0.0244 | 0.0321 | 15% |
| K–O | 3.073 | 2 | 0.0080 | 0.0104 | 0.0164 | 0.0232 | 0.0338 | 0.0446 | −1% |
| K–O | 3.113 | 2 | 0.0087 | 0.0125 | 0.0206 | 0.0295 | 0.0433 | 0.0573 | −13% |
| Gd–O | 2.350 | 2 | 0.0036 | 0.0039 | 0.0050 | 0.0065 | 0.0091 | 0.0117 | 51% |
| Gd–O | 2.483 | 2 | 0.0059 | 0.0088 | 0.0144 | 0.0205 | 0.0300 | 0.0397 | 33% |
| Gd–O | 2.526 | 2 | 0.0043 | 0.0058 | 0.0089 | 0.0124 | 0.0179 | 0.0235 | 5% |
| Gd–O | 2.584 | 2 | 0.0043 | 0.0056 | 0.0084 | 0.0116 | 0.0167 | 0.0219 | 3% |
| Gd–O | 2.607 | 2 | 0.0048 | 0.0066 | 0.0102 | 0.0142 | 0.0206 | 0.0272 | 20% |
| Gd–O | 2.635 | 2 | 0.0048 | 0.0065 | 0.0100 | 0.0140 | 0.0202 | 0.0266 | 11% |
| Gd–O | 2.657 | 2 | 0.0056 | 0.0097 | 0.0165 | 0.0237 | 0.0348 | 0.0461 | −23% |
| Gd–O | 2.693 | 2 | 0.0050 | 0.0073 | 0.0117 | 0.0166 | 0.0242 | 0.0319 | −9% |
| Gd–O | 2.905 | 2 | 0.0128 | 0.0303 | 0.0570 | 0.0844 | 0.1258 | 0.1674 | −51% |
| K–Al | 3.234 | 2 | 0.0036 | 0.0040 | 0.0054 | 0.0073 | 0.0102 | 0.0133 | 28% |
| K–Al | 3.249 | 2 | 0.0041 | 0.0048 | 0.0069 | 0.0095 | 0.0136 | 0.0179 | 24% |
| K–Al | 3.251 | 2 | 0.0037 | 0.0041 | 0.0055 | 0.0073 | 0.0102 | 0.0133 | 28% |
| K–Al | 3.252 | 2 | 0.0042 | 0.0050 | 0.0073 | 0.0101 | 0.0145 | 0.0191 | 26% |
| K–Al | 3.269 | 2 | 0.0042 | 0.0052 | 0.0078 | 0.0108 | 0.0156 | 0.0205 | 22% |
| K–Al | 3.305 | 2 | 0.0045 | 0.0057 | 0.0087 | 0.0121 | 0.0175 | 0.0230 | 21% |
| K–Al | 3.306 | 2 | 0.0045 | 0.0057 | 0.0088 | 0.0122 | 0.0177 | 0.0233 | 20% |
| K–Al | 3.340 | 2 | 0.0045 | 0.0058 | 0.0088 | 0.0123 | 0.0178 | 0.0234 | 19% |
| K–Al | 4.253 | 2 | 0.0043 | 0.0052 | 0.0076 | 0.0104 | 0.0150 | 0.0197 | 15% |
| K–Al | 4.259 | 2 | 0.0045 | 0.0054 | 0.0081 | 0.0112 | 0.0162 | 0.0212 | 12% |
| K–Al | 4.268 | 2 | 0.0045 | 0.0055 | 0.0082 | 0.0114 | 0.0165 | 0.0217 | 13% |
| K–Al | 4.273 | 2 | 0.0046 | 0.0056 | 0.0085 | 0.0118 | 0.0170 | 0.0223 | 15% |
| K–Al | 4.288 | 2 | 0.0044 | 0.0052 | 0.0075 | 0.0103 | 0.0148 | 0.0194 | 16% |
| K–Al | 4.294 | 2 | 0.0045 | 0.0054 | 0.0081 | 0.0112 | 0.0161 | 0.0211 | 12% |

Where a shell is narrow, a measurement sees its thermal σ² and the static variance of its lengths added together. By kind, and split at any gap of over 0.2 Å, these are:

| Pair | Contacts in the primitive cell | Mean length (Å) | Static variance (Å²) | Thermal σ² at 20 K (Å²) | At 300 K | Range of lengths (Å) | Range of σ² at 300 K |
| --- | --- | --- | --- | --- | --- | --- | --- |
| Al–O | 80 | 1.843 | 0.0064 | 0.0028 | 0.0036 | 1.738 to 2.007 | 0.0023 to 0.0080 |
| K–O from 2.69 Å | 14 | 2.761 | 0.0030 | 0.0054 | 0.0117 | 2.685 to 2.872 | 0.0092 to 0.0169 |
| K–O from 3.07 Å | 4 | 3.093 | 0.0004 | 0.0083 | 0.0263 | 3.073 to 3.113 | 0.0232 to 0.0295 |
| Gd–O from 2.35 Å | 16 | 2.567 | 0.0108 | 0.0048 | 0.0149 | 2.350 to 2.693 | 0.0065 to 0.0237 |
| Gd–O from 2.90 Å | 2 | 2.905 | 0.0000 | 0.0128 | 0.0844 | 2.905 to 2.905 | 0.0844 to 0.0844 |
| K–Al from 3.23 Å | 16 | 3.276 | 0.0012 | 0.0042 | 0.0102 | 3.234 to 3.340 | 0.0073 to 0.0123 |
| K–Al from 4.25 Å | 12 | 4.272 | 0.0002 | 0.0044 | 0.0110 | 4.253 to 4.294 | 0.0103 to 0.0118 |

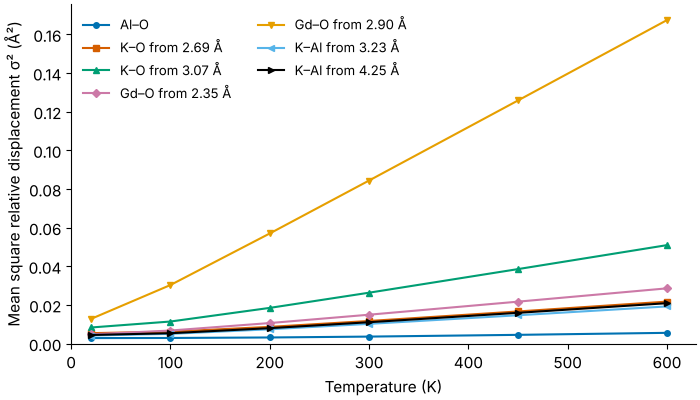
The mean σ² of each kind of near contact in ordering F2-1. A stiff bond has a small value that rises slowly.

#### Pair distribution

Every pair within 13.5 Å adds a Gaussian of variance σ² at its distance. With ρᵢⱼ(r) the pairs of two elements per Å and per atom, each counted from both of its atoms, ρ the atoms per Å³ and w an element's weight, G(r) = Σ wᵢ·wⱼ·ρᵢⱼ(r)/(⟨w⟩²·r) − 4πr·ρ. Here ρ = 1/10.950. For X-rays w is taken as the atomic number, and for neutrons it is the natural element's scattering length in pymatgen's table. At 300 K, in 1/Å²:

| r (Å) | X-rays | neutrons |
| --- | --- | --- |
| 1.20 | −1.38 | −1.38 |
| 1.30 | −1.49 | −1.49 |
| 1.40 | −1.61 | −1.61 |
| 1.50 | −1.72 | −1.72 |
| 1.60 | −1.79 | −1.79 |
| 1.70 | 0.47 | 0.99 |
| 1.80 | 2.25 | 3.18 |
| 1.90 | 1.62 | 2.44 |
| 2.00 | −1.01 | −0.74 |
| 2.10 | −2.17 | −2.14 |
| 2.20 | −2.32 | −2.41 |
| 2.30 | −1.87 | −2.28 |
| 2.40 | −1.38 | −2.00 |
| 2.50 | −0.44 | −0.25 |
| 2.60 | 1.09 | 3.49 |
| 2.70 | 1.86 | 5.81 |
| 2.80 | 1.43 | 4.64 |
| 2.90 | −0.92 | 1.44 |
| 3.00 | −1.09 | 0.20 |
| 3.10 | 2.17 | 0.02 |
| 3.20 | 6.60 | 0.76 |
| 3.30 | 3.02 | −0.68 |
| 3.40 | 0.36 | −0.81 |
| 3.50 | −1.81 | −1.84 |
| 3.60 | −3.46 | −3.09 |
| 3.70 | −3.54 | −2.61 |
| 3.80 | −2.99 | −2.03 |
| 3.90 | −2.32 | −2.08 |
| 4.00 | −1.56 | −1.42 |
| 4.10 | −0.96 | −0.75 |
| 4.20 | 0.47 | −0.06 |
| 4.30 | 2.52 | 1.76 |
| 4.40 | 1.05 | 0.84 |
| 4.50 | −0.32 | −0.19 |
| 4.60 | −0.18 | −0.03 |
| 4.70 | 1.97 | 2.59 |
| 4.80 | 5.07 | 6.07 |
| 4.90 | 3.25 | 3.78 |
| 5.00 | −0.53 | −0.06 |
| 5.10 | −2.78 | −1.46 |
| 5.20 | −3.59 | −1.82 |
| 5.30 | −3.52 | −2.23 |
| 5.40 | −2.66 | −2.43 |
| 5.50 | −1.03 | −1.99 |
| 5.60 | 0.97 | −0.79 |
| 5.70 | 4.50 | 0.86 |
| 5.80 | 6.52 | 1.63 |
| 5.90 | 4.53 | 0.89 |
| 6.00 | 0.83 | −0.81 |
| 6.10 | −0.98 | −1.11 |
| 6.20 | −1.49 | −0.91 |
| 6.30 | −1.36 | −0.71 |
| 6.40 | −0.27 | 0.01 |
| 6.50 | −0.08 | 0.76 |
| 6.60 | −2.49 | −0.68 |
| 6.70 | −4.07 | −2.14 |
| 6.80 | −3.90 | −2.02 |
| 6.90 | −2.65 | −0.62 |
| 7.00 | −0.78 | 1.32 |
| 7.10 | −0.07 | 2.28 |
| 7.20 | −0.06 | 2.93 |
| 7.30 | 0.96 | 3.32 |
| 7.40 | 2.60 | 2.78 |
| 7.50 | 3.10 | 1.32 |
| 7.60 | 0.96 | −0.44 |
| 7.70 | −2.03 | −1.48 |
| 7.80 | −3.41 | −2.04 |
| 7.90 | −2.39 | −2.55 |
| 8.00 | 1.44 | −2.26 |

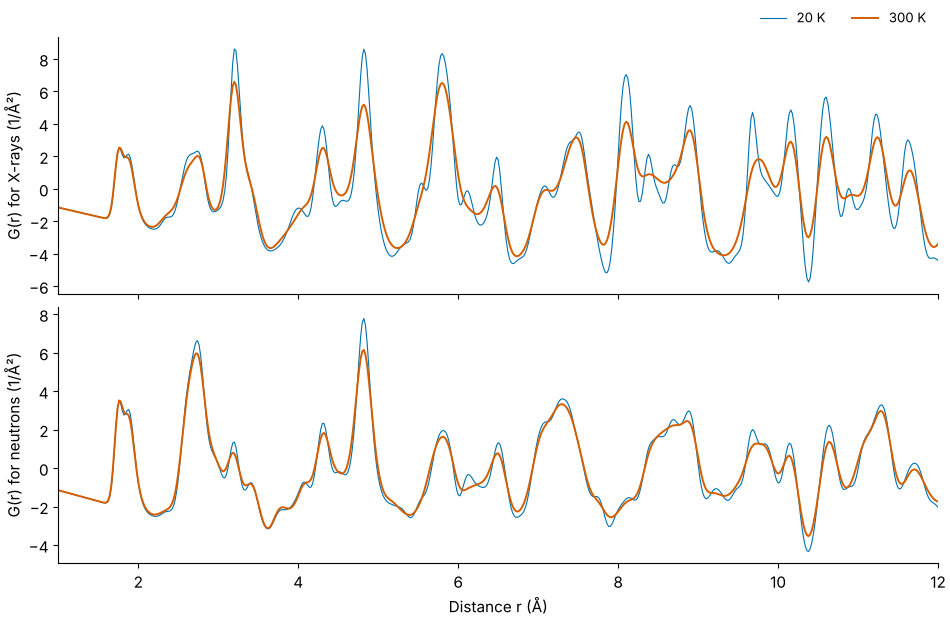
The reduced pair distribution function of ordering F2-1 at 20 and 300 K, weighted for X-rays and for neutrons. The peaks' widths come from harmonic vibration alone, with no instrument's blur.

#### Kinetic energies and isotopes

An atom's kinetic energy K is half of its share of every mode's energy, and its mean force constant is its mass times its mean square angular frequency. K exceeds the classical 3kT/2 by an amount that, when hot, goes as the force constant over the mass, so among one element's sites the stiffest draws the heavy isotopes most. Modes too soft to count elsewhere are given their classical energy here. For a nominal isotope one unit heavier than the element's mean mass m, whether or not it has one, ln β = (K/kT − 3/2)/(m + 1), to first order in the mass. For the first site below at 300 K that is (57.601/25.852 − 1.5)/(16.00 + 1) = 42.83×10⁻³. Between two phases at equilibrium the difference of their 1000 ln β is the vibrational part of the fractionation, per thousand. In the heaviest elements the nucleus's size matters more.

| Element | Atoms | Nearest neighbour (Å) | K at 20 K (meV) | K at 300 K | K at 600 K | Force constant (N/m) | 1000 ln β at 300 K | At 600 K |
| --- | --- | --- | --- | --- | --- | --- | --- | --- |
| O | 2 | 1.738 | 42.342 | 57.601 | 88.550 | 298 | 42.83 | 12.51 |
| O | 2 | 1.750 | 51.089 | 60.847 | 89.921 | 328 | 50.22 | 14.07 |
| O | 2 | 1.771 | 48.770 | 59.247 | 88.965 | 302 | 46.58 | 12.98 |
| O | 2 | 1.777 | 47.405 | 58.035 | 88.213 | 281 | 43.82 | 12.12 |
| O | 2 | 1.747 | 48.931 | 59.372 | 89.058 | 305 | 46.86 | 13.09 |
| O | 2 | 1.744 | 49.383 | 59.570 | 89.151 | 307 | 47.31 | 13.19 |
| O | 2 | 1.768 | 45.473 | 56.800 | 87.494 | 262 | 41.01 | 11.31 |
| O | 2 | 1.763 | 44.578 | 56.284 | 87.216 | 255 | 39.84 | 10.99 |
| O | 2 | 1.770 | 47.798 | 58.511 | 88.519 | 290 | 44.90 | 12.47 |
| O | 2 | 1.781 | 47.558 | 58.015 | 88.177 | 280 | 43.77 | 12.08 |
| O | 2 | 1.742 | 45.157 | 58.185 | 88.731 | 301 | 44.16 | 12.71 |
| O | 2 | 1.746 | 48.358 | 58.700 | 88.616 | 293 | 45.33 | 12.58 |
| O | 2 | 1.739 | 49.395 | 59.698 | 89.254 | 310 | 47.60 | 13.31 |
| O | 2 | 1.744 | 49.949 | 60.128 | 89.523 | 318 | 48.58 | 13.62 |
| Al | 2 | 1.742 | 46.452 | 57.965 | 88.298 | 481 | 26.52 | 7.42 |
| Al | 2 | 1.738 | 46.205 | 57.802 | 88.202 | 477 | 26.30 | 7.36 |
| Al | 2 | 1.743 | 45.792 | 57.532 | 88.036 | 469 | 25.92 | 7.24 |
| Al | 2 | 1.855 | 39.047 | 52.433 | 84.927 | 325 | 18.88 | 5.09 |
| Al | 1 | 1.853 | 42.592 | 54.555 | 86.116 | 378 | 21.81 | 5.92 |
| Al | 2 | 1.838 | 42.265 | 54.393 | 86.029 | 374 | 21.59 | 5.86 |
| Al | 1 | 1.868 | 38.790 | 52.266 | 84.829 | 320 | 18.65 | 5.03 |
| Al | 2 | 1.744 | 46.238 | 57.802 | 88.196 | 476 | 26.30 | 7.35 |
| Al | 1 | 1.874 | 41.619 | 53.948 | 85.768 | 362 | 20.97 | 5.68 |
| Al | 1 | 1.860 | 39.712 | 52.740 | 85.086 | 332 | 19.30 | 5.20 |
| K | 2 | 2.685 | 14.594 | 40.823 | 78.596 | 65 | 1.97 | 0.50 |
| Gd | 2 | 2.350 | 9.376 | 39.902 | 78.139 | 147 | 0.27 | 0.07 |

### Limits

As a test, six supercells were drawn from the harmonic phonons' own distribution of displacements, with zero-point motion. This is the rms force that the harmonic constants miss in them, as a share of the whole, at the first of 100, 300 and 600 K where it passes 40%. The test's supercell is smaller than the phonons', and has harmonic constants of its own. A large share need not shift an element's mean frequency much.

| T (K) | All atoms of ordering F2-1 | O | Al | K | Gd |
| --- | --- | --- | --- | --- | --- |
| 600 | 29% | 27% | 28% | 27% | 53% |

Ordering F2-2 gives no value. In the learned potential 0.50% of its harmonic modes are imaginary beyond 0.3i THz, down to 1.94i THz, in a supercell of 3456 atoms. Most of those modes are interpolated between the supercell's own wave vectors. At q = (1/2, −1/2, −1/2) in the conventional cell's reciprocal axes, interpolation gives 1.96i THz, and a supercell that holds that wave vector gives 1.95i THz. So the structure may distort when cold. Values that start from harmonic phonons are given only where that share is at most 0.3%. Thermal motion may still hold the structure, which only dynamics can show. The motion is harmonic, so the peaks are symmetric. These values have no error bar of their own. The potential has no spins, so magnetic order, its heat capacity and its coupling to the lattice are left out. For Gd in ordering F2-1 53% of the rms force isn't harmonic at 600 K, so that element's motion is rough from there. No separate long-range electric term is added to the phonons, so the splitting of longitudinal from transverse optical modes is missing at Γ and rough near it. Neutrons are strongly absorbed by natural Gd, and that absorption is left out.

## Optical properties of KGdAl8O14 in polymorph F2

Values are for ordering F2-1 (C2) alone. It stands for 90% of this polymorph's weight at 300 K, which includes any orderings that have no DFT of their own.

#### Set-up

The cell has 48 atoms, and these vectors in Å, which fix the axes x, y and z and all fractional coordinates: a₁ = (0.8711, 0.0000, -4.7577); a₂ = (0.0000, -8.3865, 0.0000); a₃ = (-13.2208, 4.1933, -0.0019). The ground state is that of r²SCAN+rVV10 in VASP, at 600 eV on a 4×2×2 mesh, with 270 valence electrons. A Hubbard U − J of 4.4 eV on the f shell of Gd is added, as calculated in VASP for this composition, from linear response, and the structure is kept as it was relaxed, without a U and with the relaxation's own spins. The spins are in the lowest collinear order that was found for a cell of 48 atoms, with opposed sublattices.

```
       N       E                     dE             d eps       ncg     rms          rms(c)
DAV:   1     0.470679035375E+04    0.47068E+04   -0.12223E+05  6696   0.190E+03
DAV:   2     0.391804702881E+03   -0.43150E+04   -0.39843E+04  8928   0.871E+02
DAV:   3    -0.541909243779E+03   -0.93371E+03   -0.88601E+03  9620   0.350E+02
DAV:   4    -0.632599679843E+03   -0.90690E+02   -0.88944E+02 11000   0.122E+02
DAV:   5    -0.637412728711E+03   -0.48130E+01   -0.47591E+01 11712   0.324E+01
DAV:   6    -0.637678688041E+03   -0.26596E+00   -0.26464E+00 11408   0.704E+00    0.803E+01
DAV:   7    -0.532417216083E+03    0.10526E+03   -0.43847E+01 10384   0.240E+01    0.526E+01
DAV:   8    -0.523988896075E+03    0.84283E+01   -0.25247E+01 12080   0.480E+01    0.372E+01
DAV:   9    -0.521945230299E+03    0.20437E+01   -0.22392E+01 11728   0.317E+01    0.595E+01
DAV:  10    -0.522543361883E+03   -0.59813E+00   -0.28888E+00  9872   0.823E+00    0.106E+02
DAV:  11    -0.522345805000E+03    0.19756E+00   -0.12353E+00 11840   0.898E+00    0.905E+01
DAV:  12    -0.522409566336E+03   -0.63761E-01   -0.12160E+00  9928   0.691E+00    0.595E+01
DAV:  13    -0.522422746611E+03   -0.13180E-01   -0.45277E-01  9976   0.378E+00    0.577E+01
DAV:  14    -0.522421188231E+03    0.15584E-02   -0.56138E-02 13096   0.905E-01    0.561E+01
DAV:  15    -0.522418489860E+03    0.26984E-02   -0.89975E-03 11416   0.493E-01    0.505E+01
DAV:  16    -0.522376195381E+03    0.42294E-01   -0.12555E-01 11392   0.256E+00    0.260E+01
DAV:  17    -0.522374496118E+03    0.16993E-02   -0.21971E-02 10696   0.772E-01    0.165E+01
DAV:  18    -0.522372233438E+03    0.22627E-02   -0.83482E-03 12496   0.448E-01    0.127E+01
DAV:  19    -0.522371787573E+03    0.44587E-03   -0.19801E-03 10104   0.307E-01    0.533E+00
DAV:  20    -0.522371194119E+03    0.59345E-03   -0.55108E-03 11000   0.532E-01    0.210E+00
DAV:  21    -0.522371333524E+03   -0.13941E-03   -0.92920E-04  9672   0.135E-01    0.238E+00
DAV:  22    -0.522371296358E+03    0.37166E-04   -0.26948E-04 11384   0.137E-01    0.469E-01
DAV:  23    -0.522371300427E+03   -0.40697E-05   -0.10094E-04  9256   0.516E-02
   1 F= -.52237130E+03 E0= -.52237130E+03  d E =-.250875E-11  mag=     0.0000
```

Its density was then held while many empty bands were found on other meshes. ε₂ is the sum of the squared dipoles of all the vertical transitions at each energy, broadened by Gaussians of 0.1 eV, since tetrahedra need too much memory in so large a cell. This treats electrons and holes as independent, so it has no excitons, no local fields and no transitions that need a phonon. These are the optical run's main settings.

```
ENCUT = 600
NBANDS = 292
ISMEAR = 0
SIGMA = 0.1
ISPIN = 2
LDAU = True
LDAUL = -1 -1 -1 3
LDAUU = 0.0 0.0 0.0 4.4
METAGGA = R2SCAN
LUSE_VDW = True
BPARAM = 11.95
CPARAM = 0.0093
ICHARG = 11
LOPTICS = True
OMEGAMAX = 120
NEDOS = 12001
CSHIFT = 1e-06
```

#### Convergence

On the 4×2×1 mesh VASP's real part begins with the static tensor:

```
  frequency dependent      REAL DIELECTRIC FUNCTION (independent particle, no local field effects) density-density
     E(ev)        X           Y           Z
    0.000000    2.987280    2.891620    2.858178
```

On the 5×3×2 mesh VASP's real part begins with the static tensor:

```
  frequency dependent      REAL DIELECTRIC FUNCTION (independent particle, no local field effects) density-density
     E(ev)        X           Y           Z
    0.000000    2.979328    2.885387    2.857399
```

| Mesh | Distinct points | Bands | Complete to (eV) | Least direct gap (eV) | ε₁(0) along x | Along y | Along z | Mean |
| --- | --- | --- | --- | --- | --- | --- | --- | --- |
| 4×2×1 | 6 | 304 | 23.93 | 4.792 | 2.987 | 2.892 | 2.858 | 2.912 |
| 5×3×2 | 16 | 304 | 23.92 | 4.792 | 2.979 | 2.885 | 2.857 | 2.907 |

A run is complete up to its top band's lowest level, measured from the valence top. VASP rounds the number of bands up to suit its processors, so two meshes can have unlike numbers. The finer mesh is the one used from here on. As a check, the static limit was also summed directly from the dipoles at the mesh's points, as ε = 1 + (8π e²/V) Σ w r²/ΔE, where r² is the squared dipole as a mean over x, y and z, with e² = 14.400 eV Å, V = 527.53 Å³ and w each point's weight with its spins. That gives 2.907, against 2.907 from VASP. Up to 21 eV, where both runs are complete, this sum is 2.739 on the coarser mesh and 2.735 on the finer. The table shows how this sum and the oscillator strengths build up with the transitions' energy.

| Up to (eV) | ε₁(0) so far | Electrons' worth of strength |
| --- | --- | --- |
| 5 | 1.001 | 0.01 |
| 6 | 1.026 | 0.31 |
| 7 | 1.129 | 2.05 |
| 8 | 1.306 | 5.88 |
| 9 | 1.482 | 10.74 |
| 10 | 1.618 | 15.42 |
| 11 | 1.757 | 21.31 |
| 12 | 1.894 | 28.24 |
| 14 | 2.134 | 43.66 |
| 16 | 2.360 | 63.17 |
| 18 | 2.540 | 83.03 |
| 20 | 2.684 | 102.76 |
| 22 | 2.774 | 117.79 |
| 24 | 2.822 | 127.62 |
| 26 | 2.856 | 135.67 |
| 28 | 2.880 | 142.24 |
| 30 | 2.896 | 147.34 |
| all | 2.907 | 152.31 |

A complete set of bands would give about the cell's 270 electrons, so 118 are missing, all in transitions above 23.92 eV. One electron's strength at the energy ΔE adds (4π e² ħ²/mV)/ΔE² = 2.61 eV²/ΔE² to the static permittivity. So the permittivity here is too low, by at most 118 × 2.61/23.92² = 0.54, and by less as far as those transitions lie higher.

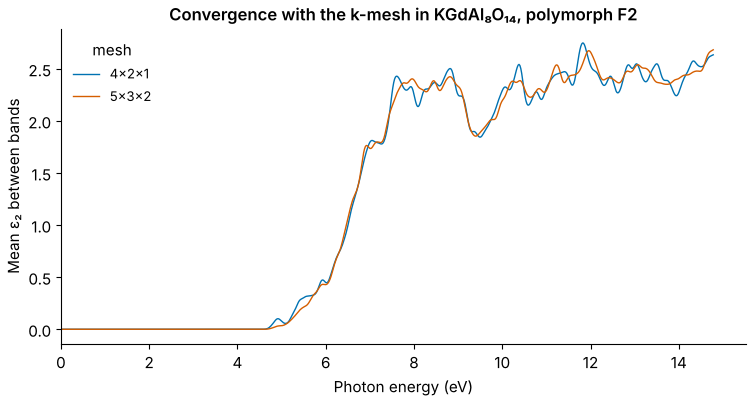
The mean ε₂ of transitions between bands on each k-mesh, as calculated, with no shift and no further smoothing.

#### The gap

The band edges were sought on the finer mesh and in a further run at the held density, at Γ and at the points where the band edges lay without a U. These are VASP's levels in eV round the gap, where the edges and the least direct gap lie. The two spins have the same levels, so either stands for both.

```
 spin component 2
 k-point    15 :      -0.4000    0.3333    0.5000
  band No.  band energies     occupation
    134       4.3410      1.00000
    135       4.5633      1.00000
    136       9.6356      0.00000
    137       9.6850      0.00000
 spin component 1
 k-point     1 :       0.0000    0.0000    0.0000
  band No.  band energies     occupation
    134       4.4176      1.00000
    135       4.5294      1.00000
    136       9.3209      0.00000
    137       9.6198      0.00000
```

So r²SCAN+rVV10+U has the valence top at (-0.4, 0.333, 0.5) and the conduction bottom at Γ, and its gap is 9.3209 − 4.5633 = 4.758 eV. The least direct gap is 4.792 eV, at Γ.

A semilocal functional tends to make gaps too narrow, so the levels were calculated again in the hybrid HSE06, with no U. A gap needs fewer k-points than a spectrum does. It was run at 500 eV on a 3×2×1 mesh, with the points where the band edges lay without a U added at no weight where the mesh lacks them. r²SCAN+U was run first with the same settings and no rVV10, to give the starting orbitals and a gap to compare with.

```
 spin component 2
 k-point     4 :       0.3333    0.5000    0.0000
  band No.  band energies     occupation
    134       4.3666      1.00000
    135       4.5577      1.00000
    136       9.6825      0.00000
    137       9.7295      0.00000
 spin component 1
 k-point     1 :       0.0000    0.0000    0.0000
  band No.  band energies     occupation
    134       4.4369      1.00000
    135       4.5487      1.00000
    136       9.4349      0.00000
    137       9.6625      0.00000
```

Its gap is 9.4349 − 4.5577 = 4.877 eV, and its least direct gap among these few points 4.886 eV. The hybrid then took these settings and cycles.

```
ENCUT = 500
NBANDS = 160
ISPIN = 2
GGA = PE
LHFCALC = True
HFSCREEN = 0.20787
PRECFOCK = Fast
```

```
       N       E                     dE             d eps       ncg     rms          rms(c)
DAV:   1    -0.465937237446E+03   -0.46594E+03   -0.62841E+00  3388   0.110E+01    0.640E+01
DAV:   2    -0.465997308708E+03   -0.60071E-01   -0.65887E-01  4632   0.401E+00    0.529E+01
DAV:   3    -0.465984892626E+03    0.12416E-01   -0.90209E-02  4268   0.140E+00    0.371E+01
DAV:   4    -0.465981413705E+03    0.34789E-02   -0.20122E-02  3776   0.585E-01    0.274E+01
DAV:   5    -0.465979345405E+03    0.20683E-02   -0.29892E-03  2100   0.235E-01    0.204E+01
DAV:   6    -0.465978095625E+03    0.12498E-02   -0.16234E-03  1908   0.214E-01    0.153E+01
DAV:   7    -0.465977449942E+03    0.64568E-03   -0.10101E-03  1792   0.199E-01    0.114E+01
DAV:   8    -0.465977143157E+03    0.30678E-03   -0.92163E-04  1556   0.188E-01
   1 F= -.46597714E+03 E0= -.46597714E+03  d E =-.211234E-11  mag=     0.0000
```

These are its levels at every point that was run, in spin 1, and in spin 2 where its last digits set a gap.

```
 spin component 1
 k-point     1 :       0.0000    0.0000    0.0000
  band No.  band energies     occupation
    134       3.5813      1.00000
    135       3.6901      1.00000
    136       9.7013      0.00000
    137       9.9388      0.00000
 k-point     2 :       0.3333    0.0000    0.0000
  band No.  band energies     occupation
    134       3.5424      1.00000
    135       3.6579      1.00000
    136       9.9214      0.00000
    137       9.9605      0.00000
 k-point     3 :       0.0000    0.5000    0.0000
  band No.  band energies     occupation
    134       3.5408      1.00000
    135       3.6922      1.00000
    136       9.8640      0.00000
    137       9.9492      0.00000
 k-point     4 :       0.3333    0.5000    0.0000
  band No.  band energies     occupation
    134       3.4885      1.00000
    135       3.6898      1.00000
    136       9.9227      0.00000
    137       9.9599      0.00000
 spin component 2
 k-point     3 :       0.0000    0.5000    0.0000
  band No.  band energies     occupation
    134       3.5402      1.00000
    135       3.6923      1.00000
    136       9.8633      0.00000
    137       9.9504      0.00000
```

The valence top lies at (0, 0.5, 0) and the conduction bottom at Γ, so the gap is 9.7013 − 3.6923 = 6.009 eV. Among these points the least direct gap is 6.011 eV, at Γ. At the same settings the hybrid thus changes the gap by +1.132 eV. Those settings, with no rVV10, a lower cutoff and fewer points, take the gap from r²SCAN+rVV10+U's 4.758 to 4.877 eV, which no error bar here covers. Against the gap of the spectrum's own bands, HSE06's lies 6.0090 − 4.7576 = 1.2514 eV higher. Moving all their empty levels up by that puts their least direct gap at 4.792 + 1.251 = 6.04 eV.

For an error bar both were run again on a 2×2×1 mesh. First r²SCAN+U, then HSE06:

```
 spin component 2
 k-point     4 :       0.5000    0.5000    0.0000
  band No.  band energies     occupation
    134       4.3569      1.00000
    135       4.6139      1.00000
    136       9.6274      0.00000
    137       9.7107      0.00000
 spin component 1
 k-point     1 :       0.0000    0.0000    0.0000
  band No.  band energies     occupation
    134       4.4385      1.00000
    135       4.5500      1.00000
    136       9.4357      0.00000
    137       9.6635      0.00000
```

```
 spin component 2
 k-point     4 :       0.5000    0.5000    0.0000
  band No.  band energies     occupation
    134       3.4756      1.00000
    135       3.7464      1.00000
    136       9.9533      0.00000
    137       9.9585      0.00000
 spin component 1
 k-point     1 :       0.0000    0.0000    0.0000
  band No.  band energies     occupation
    134       3.5832      1.00000
    135       3.6875      1.00000
    136       9.7037      0.00000
    137       9.9401      0.00000
```

Here the gaps are 9.4357 − 4.6139 = 4.822 eV and 9.7037 − 3.7464 = 5.957 eV, so the hybrid's change is +1.136 eV. HSE06's gaps on the two meshes differ by |6.0090 − 5.9573| = 0.0517 eV.

Heavy atoms' orbitals make up part of the band edges, but the run with spin–orbit coupling gave no result, because the electrons didn't settle.

#### Which transitions are allowed

A transition's oscillator strength along an axis is f = ΔE |r|² / (ħ²/2m), with r the dipole between its two states, read from VASP's file WAVEDER. It is added up over degenerate levels, for one spin. ħ²/2m is 3.810 eV Å². Here and below, physical constants are CODATA's. V1 is the highest filled band and C1 the lowest empty one. Here a transition counts as allowed if f reaches 0.05 along some axis, as forbidden if it stays under 0.001, and as weak in between. These are the lowest at the points of the further run, among those from at most the 11 highest filled bands to at most the 7 lowest empty ones, with r²SCAN+rVV10+U's own energies.

At Γ:

| ΔE (eV) | From | To | r² along x, y, z (Å²) | f along x | f along y | f along z | Kind |
| --- | --- | --- | --- | --- | --- | --- | --- |
| 4.792 | V1 (O p 98%) | C1 (Gd f 25%, Gd d 24%, O s 19% and K s 13%) | 0.0000, 0.0000, 0.0562 | 0.0000 | 0.0000 | 0.0706 | allowed |
| 4.903 | V2 (O p 98%) | C1 (Gd f 25%, Gd d 24%, O s 19% and K s 13%) | 0.0006, 0.0763, 0.0000 | 0.0008 | 0.0982 | 0.0001 | allowed |
| 4.912 | V3 (O p 96%) | C1 (Gd f 25%, Gd d 24%, O s 19% and K s 13%) | 0.0739, 0.0006, 0.0082 | 0.0953 | 0.0008 | 0.0105 | allowed |
| 5.008 | V4 (O p 98%) | C1 (Gd f 25%, Gd d 24%, O s 19% and K s 13%) | 0.0005, 0.0001, 0.0367 | 0.0007 | 0.0001 | 0.0483 | weak |
| 5.023 | V5 (O p 97%) | C1 (Gd f 25%, Gd d 24%, O s 19% and K s 13%) | 0.0003, 0.0107, 0.0001 | 0.0003 | 0.0141 | 0.0001 | weak |
| 5.074 | V6 (O p 98%) | C1 (Gd f 25%, Gd d 24%, O s 19% and K s 13%) | 0.0009, 0.0401, 0.0000 | 0.0012 | 0.0534 | 0.0000 | allowed |
| 5.090 | V1 (O p 98%) | C2 (Gd f 77% and Gd d 13%) | 0.0003, 0.0003, 0.0000 | 0.0003 | 0.0004 | 0.0000 | forbidden |
| 5.167 | V7 (O p 97%) | C1 (Gd f 25%, Gd d 24%, O s 19% and K s 13%) | 0.0000, 0.0154, 0.0000 | 0.0000 | 0.0209 | 0.0000 | weak |
| 5.189 | V8 (O p 97%) | C1 (Gd f 25%, Gd d 24%, O s 19% and K s 13%) | 0.0000, 0.0002, 0.0082 | 0.0001 | 0.0003 | 0.0112 | weak |
| 5.190 | V1 (O p 98%) | C3 (Gd f 98%) | 0.0006, 0.0000, 0.0002 | 0.0008 | 0.0000 | 0.0003 | forbidden |

At (0.333, 0.5, 0):

| ΔE (eV) | From | To | r² along x, y, z (Å²) | f along x | f along y | f along z | Kind |
| --- | --- | --- | --- | --- | --- | --- | --- |
| 5.134 | V1 (O p 97%) | C1 (Gd f 97%) | 0.0000, 0.0001, 0.0001 | 0.0000 | 0.0001 | 0.0001 | forbidden |
| 5.178 | V1 (O p 97%) | C2 (Gd d 64% and Gd f 22%) | 0.0023, 0.0009, 0.0000 | 0.0031 | 0.0012 | 0.0001 | weak |
| 5.190 | V1 (O p 97%) | C3 (Gd f 92%) | 0.0004, 0.0001, 0.0000 | 0.0006 | 0.0001 | 0.0001 | forbidden |
| 5.213 | V1 (O p 97%) | C4 (Gd f 98%) | 0.0000, 0.0002, 0.0001 | 0.0000 | 0.0002 | 0.0001 | forbidden |
| 5.228 | V1 (O p 97%) | C5 (Gd f 99%) | 0.0002, 0.0000, 0.0000 | 0.0002 | 0.0000 | 0.0001 | forbidden |
| 5.247 | V1 (O p 97%) | C6 (Gd f 98%) | 0.0007, 0.0003, 0.0000 | 0.0009 | 0.0005 | 0.0000 | forbidden |
| 5.257 | V1 (O p 97%) | C7 (Gd f 99%) | 0.0000, 0.0001, 0.0000 | 0.0000 | 0.0002 | 0.0000 | forbidden |
| 5.325 | V2 (O p 97%) | C1 (Gd f 97%) | 0.0009, 0.0000, 0.0002 | 0.0013 | 0.0001 | 0.0003 | weak |
| 5.343 | V3 (O p 97%) | C1 (Gd f 97%) | 0.0000, 0.0004, 0.0001 | 0.0000 | 0.0006 | 0.0002 | forbidden |
| 5.370 | V2 (O p 97%) | C2 (Gd d 64% and Gd f 22%) | 0.0013, 0.0002, 0.0003 | 0.0018 | 0.0003 | 0.0004 | weak |

The lowest transition, at Γ, goes from O p 98% to Gd f 25%, Gd d 24%, O s 19% and K s 13%. It is allowed, with f = 0.071 along z.

#### The spectrum

These are rows of VASP's imaginary part, every 0.1 eV and then every 0.5, on the 5×3×2 mesh, from just under the gap, before any shift.

```
  frequency dependent IMAGINARY DIELECTRIC FUNCTION (independent particle, no local field effects) density-density
     E(ev)      X         Y         Z
    4.500000    0.000000    0.000000    0.000005
    4.600000    0.000002    0.000003    0.000584
    4.700000    0.000343    0.000501    0.009899
    4.800000    0.008716    0.010762    0.024204
    4.900000    0.031703    0.033721    0.021848
    5.000000    0.030342    0.037044    0.035258
    5.100000    0.057785    0.057181    0.034087
    5.200000    0.125446    0.071363    0.051852
    5.300000    0.244606    0.085353    0.062454
    5.400000    0.383111    0.088623    0.064267
    5.500000    0.446498    0.098962    0.091030
    5.600000    0.458347    0.148851    0.127751
    5.700000    0.535190    0.203082    0.205112
    5.800000    0.590636    0.253606    0.243032
    5.900000    0.662601    0.316429    0.302117
    6.000000    0.671217    0.290487    0.324553
    6.100000    0.745596    0.353360    0.345813
    6.200000    0.894887    0.511384    0.472303
    6.300000    1.005249    0.590557    0.606374
    6.400000    1.250915    0.612538    0.775134
    6.500000    1.592560    0.658392    0.937928
    6.600000    1.780569    0.780492    1.128072
    6.700000    1.901777    0.901790    1.182847
    6.800000    2.272982    1.029117    1.298226
    6.900000    2.548067    1.236396    1.472289
    7.000000    2.417140    1.351490    1.432199
    7.100000    2.413763    1.494028    1.428116
    7.200000    2.352821    1.563770    1.487523
    7.300000    2.266473    1.620731    1.563485
    7.400000    2.501098    1.699035    1.748405
    7.500000    2.755403    1.845265    1.805526
    7.600000    2.804170    1.960164    1.985670
    7.700000    2.888538    2.050623    2.081600
    7.800000    2.854312    2.080906    2.159164
    7.900000    2.865662    2.088093    2.202430
    8.000000    2.915682    2.150299    2.119369
    8.100000    2.582313    2.258732    2.133915
    8.200000    2.324956    2.321636    2.245291
    8.300000    2.345047    2.298654    2.204341
    8.400000    2.447126    2.372424    2.280120
    8.500000    2.317853    2.448205    2.287699
    8.600000    2.252389    2.436863    2.173986
    8.700000    2.461495    2.466861    2.205601
    8.800000    2.556673    2.513020    2.210157
    8.900000    2.479050    2.523054    2.141098
    9.000000    2.378230    2.520574    2.107252
    9.100000    2.165758    2.419106    2.143903
    9.200000    1.953111    2.162589    2.025892
    9.300000    1.846013    2.039450    1.827194
    9.400000    1.812996    2.086023    1.661360
    9.500000    1.779865    2.151088    1.740733
    9.600000    1.806060    2.065575    1.931479
    9.700000    1.821566    2.118510    2.034642
    9.800000    1.891653    2.058424    2.084521
    9.900000    2.121850    2.069926    2.048820
   10.000000    2.219972    2.279350    2.085815
   10.100000    2.137874    2.511332    2.167272
   10.200000    2.126602    2.758536    2.230492
   10.300000    2.180048    2.784286    2.141950
   10.400000    2.378937    2.668915    2.118815
   10.500000    2.355417    2.420577    2.185595
   10.600000    2.265955    2.217681    2.214717
   10.700000    2.362915    2.104556    2.251113
   10.800000    2.408865    2.131596    2.375141
   10.900000    2.320186    2.210033    2.342947
   11.000000    2.238491    2.354926    2.279508
   11.100000    2.274480    2.604103    2.344253
   11.200000    2.275743    2.784314    2.519742
   11.300000    2.212672    2.672173    2.565835
   11.400000    2.110321    2.458304    2.536017
   11.500000    2.169910    2.487552    2.602229
   11.600000    2.203666    2.559968    2.567121
   11.700000    2.248888    2.624393    2.502084
   11.800000    2.294370    2.754588    2.511961
   11.900000    2.346311    2.931253    2.614569
   12.000000    2.412067    2.904534    2.673817
   12.100000    2.381576    2.820566    2.514241
   12.200000    2.290325    2.712355    2.348590
   12.300000    2.228044    2.572670    2.381476
   12.400000    2.220650    2.524231    2.512204
   12.500000    2.178610    2.502085    2.532513
   12.600000    2.097252    2.452959    2.556809
   12.700000    2.117027    2.494173    2.541380
   12.800000    2.197585    2.685247    2.518031
   12.900000    2.217214    2.671185    2.534505
   13.000000    2.215410    2.607195    2.702148
   13.100000    2.248021    2.510046    2.840564
   13.200000    2.242619    2.516264    2.789852
   13.300000    2.233155    2.488096    2.747575
   13.400000    2.269758    2.403610    2.587943
   13.500000    2.235596    2.390107    2.480750
   13.600000    2.157823    2.480313    2.457737
   13.700000    2.129226    2.524118    2.402549
   13.800000    2.156963    2.490379    2.418453
   13.900000    2.213160    2.474268    2.483314
   14.000000    2.252173    2.523781    2.454391
   14.100000    2.389309    2.465752    2.463254
   14.200000    2.417393    2.460383    2.435106
   14.300000    2.332187    2.517658    2.542711
   14.400000    2.303617    2.571915    2.569116
   14.500000    2.311229    2.591449    2.522477
   14.600000    2.420642    2.716753    2.564011
   14.700000    2.608348    2.731243    2.645532
   15.000000    2.827986    2.759765    2.668704
   15.500000    2.896179    2.675032    2.606316
   16.000000    2.942650    2.785893    2.726712
   16.500000    2.724438    2.384891    2.293046
   17.000000    2.377699    2.373094    2.375034
   17.500000    2.224338    2.451461    2.325011
   18.000000    2.112058    2.261371    2.191012
   18.500000    2.035829    2.247360    2.225541
   19.000000    1.893223    2.124750    2.263986
   19.500000    1.878650    2.023774    2.227323
   20.000000    1.886061    2.194905    1.966045
   20.500000    1.432604    1.657704    1.510344
   21.000000    1.684855    1.685384    1.532920
   21.500000    1.197848    1.103366    1.236893
   22.000000    1.187401    1.008365    1.191147
   22.500000    0.882607    0.934154    1.038151
   23.000000    0.758322    0.778287    0.839669
   23.500000    0.778731    0.850776    0.814545
```

Every transition under 30 eV was moved up by the 1.251 eV that brings the gap to HSE06's, with its dipole kept, and ε₁ was found again. That takes the mean static permittivity from 2.91 to 2.72, with principal values from 2.68 to 2.78.

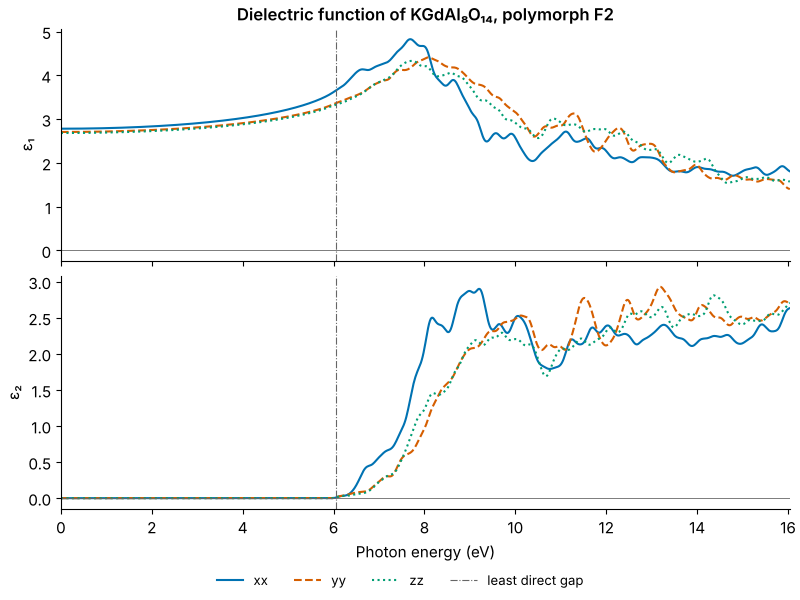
The real (top) and imaginary (bottom) diagonal parts of the dielectric tensor from independent transitions in r²SCAN+rVV10+U, moved up by 1.25 eV to HSE06's gap, smoothed by 0.05 eV.

The table gives the tensor that results, in the axes above, each value as a mean over 0.02 eV. The complex index is n + ik = √ε, the absorption coefficient is α = 4πk/λ, and the reflectance face on is |(√ε − 1)/(√ε + 1)|². In the table n, k and α are those of the mean of the tensor's diagonal, and R is the mean over its three principal polarisations.

| Energy (eV) | ε₁ xx | ε₁ yy | ε₁ zz | ε₁ xz | ε₂ xx | ε₂ yy | ε₂ zz | ε₂ xz | n | k | α (1/µm) | R (%) |
| --- | --- | --- | --- | --- | --- | --- | --- | --- | --- | --- | --- | --- |
| 0.0 | 2.78 | 2.71 | 2.68 | 0.01 | 0.00 | 0.00 | 0.00 | 0.00 | 1.650 | 0.000 | 0.00 | 6.0 |
| 0.5 | 2.78 | 2.71 | 2.69 | 0.01 | 0.00 | 0.00 | 0.00 | 0.00 | 1.651 | 0.000 | 0.00 | 6.0 |
| 1.0 | 2.79 | 2.72 | 2.69 | 0.01 | 0.00 | 0.00 | 0.00 | 0.00 | 1.654 | 0.000 | 0.00 | 6.1 |
| 1.5 | 2.81 | 2.73 | 2.71 | 0.01 | 0.00 | 0.00 | 0.00 | 0.00 | 1.658 | 0.000 | 0.00 | 6.1 |
| 2.0 | 2.83 | 2.75 | 2.73 | 0.01 | 0.00 | 0.00 | 0.00 | 0.00 | 1.664 | 0.000 | 0.00 | 6.2 |
| 2.5 | 2.87 | 2.78 | 2.75 | 0.01 | 0.00 | 0.00 | 0.00 | 0.00 | 1.673 | 0.000 | 0.00 | 6.3 |
| 3.0 | 2.91 | 2.81 | 2.79 | 0.02 | 0.00 | 0.00 | 0.00 | 0.00 | 1.683 | 0.000 | 0.00 | 6.5 |
| 3.5 | 2.96 | 2.85 | 2.83 | 0.02 | 0.00 | 0.00 | 0.00 | 0.00 | 1.697 | 0.000 | 0.00 | 6.7 |
| 4.0 | 3.02 | 2.91 | 2.88 | 0.02 | 0.00 | 0.00 | 0.00 | 0.00 | 1.714 | 0.000 | 0.00 | 6.9 |
| 4.5 | 3.11 | 2.97 | 2.95 | 0.02 | 0.00 | 0.00 | 0.00 | 0.00 | 1.735 | 0.000 | 0.00 | 7.2 |
| 5.0 | 3.22 | 3.06 | 3.03 | 0.03 | 0.00 | 0.00 | 0.00 | 0.00 | 1.762 | 0.000 | 0.00 | 7.6 |
| 5.1 | 3.25 | 3.08 | 3.05 | 0.03 | 0.00 | 0.00 | 0.00 | 0.00 | 1.768 | 0.000 | 0.00 | 7.7 |
| 5.2 | 3.28 | 3.10 | 3.07 | 0.03 | 0.00 | 0.00 | 0.00 | 0.00 | 1.775 | 0.000 | 0.00 | 7.8 |
| 5.3 | 3.31 | 3.12 | 3.09 | 0.03 | 0.00 | 0.00 | 0.00 | 0.00 | 1.782 | 0.000 | 0.00 | 7.9 |
| 5.4 | 3.34 | 3.15 | 3.12 | 0.03 | 0.00 | 0.00 | 0.00 | 0.00 | 1.789 | 0.000 | 0.00 | 8.0 |
| 5.5 | 3.37 | 3.17 | 3.14 | 0.03 | 0.00 | 0.00 | 0.00 | 0.00 | 1.797 | 0.000 | 0.00 | 8.1 |
| 5.6 | 3.41 | 3.20 | 3.17 | 0.03 | 0.00 | 0.00 | 0.00 | 0.00 | 1.806 | 0.000 | 0.00 | 8.2 |
| 5.7 | 3.45 | 3.23 | 3.20 | 0.04 | 0.00 | 0.00 | 0.00 | 0.00 | 1.815 | 0.000 | 0.00 | 8.4 |
| 5.8 | 3.50 | 3.26 | 3.23 | 0.04 | 0.00 | 0.00 | 0.00 | 0.00 | 1.825 | 0.000 | 0.00 | 8.5 |
| 5.9 | 3.55 | 3.30 | 3.27 | 0.04 | 0.00 | 0.00 | 0.00 | 0.00 | 1.837 | 0.000 | 0.00 | 8.7 |
| 6.0 | 3.62 | 3.34 | 3.31 | 0.05 | 0.00 | 0.00 | 0.00 | 0.00 | 1.851 | 0.000 | 0.00 | 8.9 |
| 6.1 | 3.69 | 3.39 | 3.34 | 0.05 | 0.02 | 0.02 | 0.02 | 0.01 | 1.864 | 0.006 | 0.37 | 9.1 |
| 6.2 | 3.75 | 3.42 | 3.38 | 0.05 | 0.03 | 0.03 | 0.03 | 0.01 | 1.875 | 0.009 | 0.55 | 9.3 |
| 6.3 | 3.84 | 3.47 | 3.42 | 0.06 | 0.04 | 0.05 | 0.03 | 0.01 | 1.891 | 0.010 | 0.66 | 9.5 |
| 6.4 | 3.96 | 3.50 | 3.47 | 0.06 | 0.09 | 0.07 | 0.04 | 0.02 | 1.910 | 0.017 | 1.09 | 9.8 |
| 6.5 | 4.07 | 3.54 | 3.52 | 0.06 | 0.17 | 0.08 | 0.06 | 0.01 | 1.926 | 0.027 | 1.78 | 10.0 |
| 6.6 | 4.14 | 3.59 | 3.57 | 0.08 | 0.31 | 0.09 | 0.06 | 0.02 | 1.941 | 0.039 | 2.64 | 10.2 |
| 6.7 | 4.13 | 3.65 | 3.64 | 0.07 | 0.43 | 0.09 | 0.07 | 0.03 | 1.951 | 0.051 | 3.45 | 10.4 |
| 6.8 | 4.12 | 3.73 | 3.72 | 0.09 | 0.45 | 0.12 | 0.11 | 0.02 | 1.964 | 0.057 | 3.94 | 10.6 |
| 6.9 | 4.19 | 3.79 | 3.80 | 0.09 | 0.49 | 0.18 | 0.16 | 0.06 | 1.983 | 0.070 | 4.90 | 10.9 |
| 7.0 | 4.23 | 3.84 | 3.84 | 0.07 | 0.57 | 0.23 | 0.23 | 0.07 | 1.994 | 0.085 | 6.07 | 11.1 |
| 7.1 | 4.27 | 3.88 | 3.90 | 0.06 | 0.63 | 0.29 | 0.27 | 0.09 | 2.007 | 0.099 | 7.13 | 11.3 |
| 7.2 | 4.30 | 3.89 | 3.93 | 0.02 | 0.67 | 0.31 | 0.32 | 0.08 | 2.013 | 0.107 | 7.81 | 11.4 |
| 7.3 | 4.41 | 4.01 | 4.01 | 0.03 | 0.70 | 0.30 | 0.33 | 0.05 | 2.038 | 0.108 | 8.02 | 11.8 |
| 7.4 | 4.54 | 4.13 | 4.15 | 0.04 | 0.82 | 0.43 | 0.40 | 0.04 | 2.071 | 0.132 | 9.92 | 12.3 |
| 7.5 | 4.62 | 4.12 | 4.24 | 0.08 | 0.95 | 0.56 | 0.54 | 0.02 | 2.086 | 0.164 | 12.47 | 12.6 |
| 7.6 | 4.77 | 4.12 | 4.31 | 0.13 | 1.10 | 0.60 | 0.68 | 0.07 | 2.105 | 0.189 | 14.54 | 13.0 |
| 7.7 | 4.85 | 4.17 | 4.33 | 0.08 | 1.42 | 0.63 | 0.86 | 0.14 | 2.122 | 0.228 | 17.83 | 13.4 |
| 7.8 | 4.74 | 4.28 | 4.32 | 0.01 | 1.70 | 0.70 | 1.04 | 0.08 | 2.126 | 0.270 | 21.32 | 13.7 |
| 7.9 | 4.65 | 4.34 | 4.22 | 0.11 | 1.83 | 0.85 | 1.17 | 0.01 | 2.120 | 0.302 | 24.19 | 13.7 |
| 8.0 | 4.69 | 4.37 | 4.21 | 0.20 | 2.05 | 0.95 | 1.21 | 0.13 | 2.130 | 0.330 | 26.76 | 14.0 |
| 8.1 | 4.48 | 4.43 | 4.19 | 0.16 | 2.46 | 1.14 | 1.40 | 0.26 | 2.126 | 0.392 | 32.21 | 14.4 |
| 8.2 | 4.04 | 4.36 | 4.01 | 0.05 | 2.51 | 1.30 | 1.47 | 0.33 | 2.077 | 0.423 | 35.19 | 14.1 |
| 8.3 | 3.91 | 4.33 | 3.97 | -0.06 | 2.40 | 1.42 | 1.42 | 0.33 | 2.062 | 0.423 | 35.59 | 13.9 |
| 8.4 | 3.79 | 4.24 | 4.00 | -0.19 | 2.40 | 1.53 | 1.46 | 0.29 | 2.050 | 0.438 | 37.30 | 13.8 |
| 8.5 | 3.75 | 4.19 | 4.02 | -0.26 | 2.28 | 1.59 | 1.51 | 0.14 | 2.045 | 0.438 | 37.77 | 13.7 |
| 8.6 | 3.91 | 4.18 | 4.08 | -0.18 | 2.35 | 1.65 | 1.66 | 0.01 | 2.065 | 0.456 | 39.74 | 14.0 |
| 8.7 | 3.86 | 4.18 | 3.98 | -0.06 | 2.65 | 1.78 | 1.79 | 0.01 | 2.063 | 0.502 | 44.28 | 14.5 |
| 8.8 | 3.61 | 4.11 | 3.98 | -0.04 | 2.80 | 1.91 | 1.87 | 0.06 | 2.046 | 0.536 | 47.81 | 14.6 |
| 8.9 | 3.43 | 4.01 | 3.87 | 0.00 | 2.83 | 2.01 | 2.05 | 0.09 | 2.023 | 0.568 | 51.20 | 14.6 |
| 9.0 | 3.22 | 3.89 | 3.75 | -0.05 | 2.89 | 2.08 | 2.12 | 0.21 | 1.992 | 0.593 | 54.06 | 14.5 |
| 9.1 | 3.07 | 3.80 | 3.61 | -0.17 | 2.82 | 2.08 | 2.20 | 0.16 | 1.964 | 0.602 | 55.52 | 14.3 |
| 9.2 | 2.90 | 3.79 | 3.44 | -0.19 | 2.94 | 2.10 | 2.16 | 0.09 | 1.939 | 0.620 | 57.79 | 14.3 |
| 9.3 | 2.52 | 3.76 | 3.42 | -0.18 | 2.78 | 2.20 | 2.10 | 0.05 | 1.903 | 0.620 | 58.46 | 14.0 |
| 9.4 | 2.47 | 3.66 | 3.42 | -0.17 | 2.43 | 2.30 | 2.20 | 0.02 | 1.887 | 0.612 | 58.31 | 13.5 |
| 9.5 | 2.64 | 3.53 | 3.27 | -0.16 | 2.30 | 2.32 | 2.23 | -0.02 | 1.876 | 0.609 | 58.61 | 13.2 |
| 9.6 | 2.70 | 3.51 | 3.25 | -0.11 | 2.41 | 2.31 | 2.22 | -0.06 | 1.879 | 0.616 | 59.94 | 13.4 |
| 9.7 | 2.55 | 3.44 | 3.12 | -0.05 | 2.40 | 2.43 | 2.32 | -0.04 | 1.858 | 0.642 | 63.11 | 13.4 |
| 9.8 | 2.57 | 3.31 | 2.97 | -0.01 | 2.27 | 2.44 | 2.22 | 0.00 | 1.829 | 0.631 | 62.65 | 12.9 |
| 9.9 | 2.70 | 3.23 | 2.99 | -0.02 | 2.33 | 2.45 | 2.18 | 0.07 | 1.836 | 0.633 | 63.50 | 13.0 |
| 10.0 | 2.59 | 3.17 | 2.92 | -0.08 | 2.53 | 2.48 | 2.21 | 0.12 | 1.824 | 0.659 | 66.80 | 13.3 |
| 10.1 | 2.37 | 3.04 | 2.82 | -0.18 | 2.52 | 2.54 | 2.19 | 0.12 | 1.789 | 0.676 | 69.16 | 13.2 |
| 10.2 | 2.21 | 2.90 | 2.78 | -0.25 | 2.45 | 2.51 | 2.10 | 0.01 | 1.755 | 0.671 | 69.35 | 12.8 |
| 10.3 | 2.06 | 2.74 | 2.77 | -0.20 | 2.28 | 2.51 | 2.14 | -0.10 | 1.724 | 0.669 | 69.88 | 12.4 |
| 10.4 | 2.03 | 2.57 | 2.62 | -0.12 | 2.07 | 2.29 | 2.10 | -0.12 | 1.679 | 0.641 | 67.59 | 11.5 |
| 10.5 | 2.14 | 2.65 | 2.55 | -0.06 | 1.87 | 2.08 | 1.93 | -0.11 | 1.670 | 0.587 | 62.49 | 10.6 |
| 10.6 | 2.26 | 2.81 | 2.63 | -0.04 | 1.83 | 2.04 | 1.73 | -0.06 | 1.693 | 0.551 | 59.21 | 10.4 |
| 10.7 | 2.34 | 2.85 | 2.87 | -0.09 | 1.79 | 2.14 | 1.67 | -0.06 | 1.726 | 0.541 | 58.62 | 10.6 |
| 10.8 | 2.44 | 2.78 | 3.03 | -0.05 | 1.79 | 2.11 | 1.84 | -0.11 | 1.747 | 0.548 | 59.97 | 11.0 |
| 10.9 | 2.52 | 2.86 | 3.00 | 0.00 | 1.82 | 2.09 | 1.99 | -0.09 | 1.761 | 0.558 | 61.63 | 11.2 |
| 11.0 | 2.62 | 2.84 | 2.92 | 0.03 | 1.84 | 2.12 | 2.08 | -0.06 | 1.766 | 0.569 | 63.48 | 11.4 |
| 11.1 | 2.74 | 2.92 | 2.84 | 0.03 | 1.99 | 2.02 | 2.06 | 0.01 | 1.778 | 0.569 | 64.03 | 11.6 |
| 11.2 | 2.65 | 3.11 | 2.88 | -0.03 | 2.21 | 2.17 | 2.05 | 0.01 | 1.798 | 0.596 | 67.67 | 12.1 |
| 11.3 | 2.47 | 3.14 | 2.89 | -0.01 | 2.18 | 2.37 | 2.12 | -0.03 | 1.794 | 0.620 | 71.04 | 12.4 |
| 11.4 | 2.49 | 3.04 | 2.84 | 0.00 | 2.12 | 2.66 | 2.21 | 0.01 | 1.792 | 0.650 | 75.11 | 12.8 |
| 11.5 | 2.53 | 2.75 | 2.71 | 0.00 | 2.14 | 2.80 | 2.21 | -0.01 | 1.766 | 0.674 | 78.57 | 12.8 |
| 11.6 | 2.58 | 2.47 | 2.72 | 0.01 | 2.28 | 2.74 | 2.11 | 0.04 | 1.747 | 0.680 | 79.92 | 12.8 |
| 11.7 | 2.40 | 2.26 | 2.78 | -0.01 | 2.40 | 2.56 | 2.15 | 0.05 | 1.719 | 0.689 | 81.66 | 12.7 |
| 11.8 | 2.31 | 2.25 | 2.77 | -0.03 | 2.29 | 2.30 | 2.20 | 0.09 | 1.699 | 0.666 | 79.65 | 12.1 |
| 11.9 | 2.36 | 2.36 | 2.76 | -0.10 | 2.31 | 2.16 | 2.22 | 0.10 | 1.709 | 0.652 | 78.65 | 12.0 |
| 12.0 | 2.28 | 2.52 | 2.78 | -0.16 | 2.40 | 2.10 | 2.32 | 0.04 | 1.722 | 0.660 | 80.27 | 12.3 |
| 12.1 | 2.13 | 2.66 | 2.66 | -0.12 | 2.38 | 2.16 | 2.38 | 0.00 | 1.713 | 0.674 | 82.61 | 12.4 |
| 12.2 | 2.09 | 2.76 | 2.61 | -0.16 | 2.26 | 2.27 | 2.30 | 0.03 | 1.712 | 0.665 | 82.20 | 12.3 |
| 12.3 | 2.14 | 2.82 | 2.68 | -0.19 | 2.25 | 2.47 | 2.30 | -0.04 | 1.733 | 0.676 | 84.22 | 12.6 |
| 12.4 | 2.10 | 2.69 | 2.73 | -0.18 | 2.28 | 2.72 | 2.42 | -0.11 | 1.736 | 0.712 | 89.52 | 13.2 |
| 12.5 | 2.03 | 2.39 | 2.61 | -0.11 | 2.26 | 2.77 | 2.58 | -0.16 | 1.702 | 0.744 | 94.30 | 13.3 |
| 12.6 | 2.00 | 2.24 | 2.49 | -0.06 | 2.16 | 2.55 | 2.53 | -0.15 | 1.665 | 0.724 | 92.50 | 12.7 |
| 12.7 | 2.12 | 2.37 | 2.47 | -0.02 | 2.12 | 2.46 | 2.57 | -0.14 | 1.680 | 0.710 | 91.33 | 12.5 |
| 12.8 | 2.13 | 2.42 | 2.35 | 0.02 | 2.20 | 2.51 | 2.60 | -0.11 | 1.681 | 0.725 | 94.00 | 12.8 |
| 12.9 | 2.13 | 2.43 | 2.29 | 0.01 | 2.22 | 2.58 | 2.53 | -0.04 | 1.677 | 0.729 | 95.25 | 12.8 |
| 13.0 | 2.12 | 2.44 | 2.30 | -0.07 | 2.27 | 2.68 | 2.49 | -0.04 | 1.683 | 0.737 | 97.11 | 13.0 |
| 13.1 | 2.10 | 2.37 | 2.32 | -0.07 | 2.32 | 2.86 | 2.56 | -0.12 | 1.688 | 0.764 | 101.50 | 13.5 |
| 13.2 | 2.04 | 2.12 | 2.22 | -0.01 | 2.39 | 2.96 | 2.67 | -0.17 | 1.664 | 0.803 | 107.44 | 14.0 |
| 13.3 | 1.91 | 1.95 | 2.02 | 0.08 | 2.41 | 2.85 | 2.61 | -0.15 | 1.617 | 0.810 | 109.22 | 13.8 |
| 13.4 | 1.81 | 1.83 | 1.99 | 0.13 | 2.34 | 2.78 | 2.42 | -0.07 | 1.584 | 0.793 | 107.73 | 13.3 |
| 13.5 | 1.79 | 1.77 | 2.12 | 0.10 | 2.25 | 2.63 | 2.34 | 0.03 | 1.575 | 0.764 | 104.53 | 12.7 |
| 13.6 | 1.82 | 1.81 | 2.20 | 0.02 | 2.22 | 2.54 | 2.45 | 0.05 | 1.586 | 0.758 | 104.46 | 12.7 |
| 13.7 | 1.79 | 1.83 | 2.14 | -0.02 | 2.21 | 2.51 | 2.52 | 0.02 | 1.583 | 0.762 | 105.86 | 12.7 |
| 13.8 | 1.78 | 1.84 | 2.10 | -0.02 | 2.14 | 2.48 | 2.55 | 0.00 | 1.576 | 0.758 | 106.02 | 12.6 |
| 13.9 | 1.86 | 1.91 | 2.04 | -0.01 | 2.10 | 2.44 | 2.56 | 0.00 | 1.581 | 0.749 | 105.46 | 12.4 |
| 14.0 | 1.92 | 1.99 | 2.02 | -0.04 | 2.16 | 2.60 | 2.52 | 0.02 | 1.597 | 0.759 | 107.74 | 12.7 |
| 14.1 | 1.88 | 1.81 | 2.04 | -0.07 | 2.21 | 2.69 | 2.53 | -0.02 | 1.588 | 0.780 | 111.49 | 13.1 |
| 14.2 | 1.86 | 1.71 | 2.12 | -0.06 | 2.21 | 2.64 | 2.59 | -0.04 | 1.583 | 0.783 | 112.69 | 13.1 |
| 14.3 | 1.86 | 1.63 | 2.03 | -0.06 | 2.23 | 2.57 | 2.81 | -0.05 | 1.577 | 0.804 | 116.54 | 13.5 |
| 14.4 | 1.81 | 1.66 | 1.81 | -0.08 | 2.25 | 2.49 | 2.80 | -0.07 | 1.554 | 0.810 | 118.15 | 13.4 |
| 14.5 | 1.80 | 1.65 | 1.70 | -0.07 | 2.23 | 2.51 | 2.77 | -0.14 | 1.541 | 0.813 | 119.41 | 13.4 |
| 14.6 | 1.80 | 1.60 | 1.55 | 0.03 | 2.25 | 2.45 | 2.69 | -0.17 | 1.520 | 0.811 | 120.00 | 13.3 |
| 14.7 | 1.73 | 1.65 | 1.54 | 0.09 | 2.27 | 2.38 | 2.53 | -0.09 | 1.507 | 0.793 | 118.22 | 12.9 |
| 14.8 | 1.70 | 1.73 | 1.58 | 0.08 | 2.19 | 2.43 | 2.48 | -0.05 | 1.511 | 0.783 | 117.52 | 12.7 |
| 14.9 | 1.75 | 1.70 | 1.58 | 0.05 | 2.14 | 2.50 | 2.43 | -0.01 | 1.512 | 0.779 | 117.68 | 12.6 |
| 15.0 | 1.81 | 1.63 | 1.65 | 0.01 | 2.14 | 2.52 | 2.39 | -0.02 | 1.516 | 0.776 | 117.92 | 12.5 |
| 15.1 | 1.86 | 1.61 | 1.69 | 0.02 | 2.19 | 2.47 | 2.46 | -0.04 | 1.525 | 0.778 | 119.14 | 12.7 |
| 15.2 | 1.87 | 1.63 | 1.63 | 0.04 | 2.22 | 2.50 | 2.47 | -0.02 | 1.526 | 0.786 | 121.14 | 12.8 |
| 15.3 | 1.92 | 1.56 | 1.64 | -0.01 | 2.31 | 2.50 | 2.45 | -0.01 | 1.528 | 0.793 | 122.90 | 13.0 |
| 15.4 | 1.83 | 1.59 | 1.63 | 0.01 | 2.43 | 2.45 | 2.45 | -0.05 | 1.525 | 0.800 | 124.91 | 13.1 |
| 15.5 | 1.72 | 1.63 | 1.69 | 0.01 | 2.38 | 2.49 | 2.48 | -0.03 | 1.525 | 0.803 | 126.14 | 13.1 |
| 15.6 | 1.74 | 1.63 | 1.64 | 0.01 | 2.31 | 2.54 | 2.57 | -0.07 | 1.525 | 0.811 | 128.18 | 13.3 |
| 15.7 | 1.80 | 1.60 | 1.58 | 0.06 | 2.31 | 2.58 | 2.54 | -0.07 | 1.524 | 0.813 | 129.37 | 13.3 |
| 15.8 | 1.89 | 1.62 | 1.61 | 0.06 | 2.34 | 2.64 | 2.54 | -0.01 | 1.539 | 0.814 | 130.34 | 13.5 |
| 15.9 | 1.94 | 1.51 | 1.62 | 0.02 | 2.52 | 2.74 | 2.61 | -0.03 | 1.551 | 0.846 | 136.40 | 14.2 |
| 16.0 | 1.82 | 1.41 | 1.59 | 0.07 | 2.63 | 2.71 | 2.68 | -0.06 | 1.537 | 0.870 | 141.10 | 14.6 |
| 16.5 | 1.41 | 1.14 | 1.18 | -0.04 | 2.89 | 2.73 | 2.76 | 0.01 | 1.466 | 0.952 | 159.22 | 16.1 |
| 17.0 | 1.09 | 1.05 | 1.10 | 0.03 | 2.84 | 2.75 | 2.89 | -0.04 | 1.433 | 0.986 | 169.96 | 16.8 |
| 17.5 | 0.79 | 0.62 | 0.65 | 0.02 | 3.00 | 2.31 | 2.50 | 0.04 | 1.300 | 1.001 | 177.46 | 17.3 |
| 18.0 | 0.39 | 0.77 | 0.81 | -0.03 | 2.47 | 2.31 | 2.34 | 0.05 | 1.249 | 0.950 | 173.29 | 16.3 |
| 18.5 | 0.35 | 0.58 | 0.64 | -0.03 | 2.42 | 2.36 | 2.35 | 0.04 | 1.216 | 0.977 | 183.19 | 17.1 |
| 19.0 | 0.21 | 0.42 | 0.57 | -0.08 | 2.10 | 2.19 | 2.36 | -0.04 | 1.152 | 0.962 | 185.23 | 17.2 |
| 19.5 | 0.24 | 0.36 | 0.48 | 0.01 | 2.16 | 2.28 | 2.29 | 0.00 | 1.147 | 0.978 | 193.27 | 17.6 |
| 20.0 | 0.06 | 0.27 | 0.30 | -0.02 | 1.99 | 2.34 | 2.33 | 0.01 | 1.105 | 1.005 | 203.73 | 18.9 |
| 20.5 | 0.10 | 0.12 | 0.11 | -0.06 | 1.87 | 2.10 | 2.15 | 0.00 | 1.037 | 0.983 | 204.33 | 18.9 |
| 21.0 | 0.04 | 0.08 | -0.06 | -0.02 | 2.01 | 2.14 | 2.21 | 0.02 | 1.033 | 1.025 | 218.19 | 20.3 |
| 21.5 | -0.30 | -0.52 | -0.55 | -0.02 | 1.66 | 1.90 | 1.77 | -0.03 | 0.830 | 1.071 | 233.32 | 26.1 |
| 22.0 | -0.02 | -0.20 | -0.21 | -0.01 | 1.43 | 1.46 | 1.49 | -0.02 | 0.814 | 0.898 | 200.33 | 20.6 |
| 22.5 | -0.35 | -0.66 | -0.38 | -0.01 | 1.58 | 1.45 | 1.50 | -0.06 | 0.748 | 1.011 | 230.60 | 26.8 |
| 23.0 | -0.19 | -0.41 | -0.27 | 0.04 | 1.22 | 1.02 | 1.15 | -0.02 | 0.663 | 0.853 | 198.87 | 24.3 |
| 23.5 | -0.36 | -0.22 | -0.29 | 0.01 | 1.19 | 0.92 | 0.99 | 0.06 | 0.626 | 0.827 | 196.98 | 24.8 |
| 24.0 | -0.22 | -0.20 | -0.29 | 0.02 | 0.77 | 0.81 | 0.90 | -0.01 | 0.558 | 0.742 | 180.38 | 25.0 |
| 24.5 | -0.05 | 0.00 | -0.06 | 0.03 | 0.80 | 0.80 | 0.81 | 0.00 | 0.618 | 0.648 | 160.91 | 18.6 |
| 25.0 | -0.01 | 0.04 | 0.01 | 0.03 | 0.86 | 0.90 | 0.77 | 0.02 | 0.654 | 0.643 | 162.95 | 17.0 |

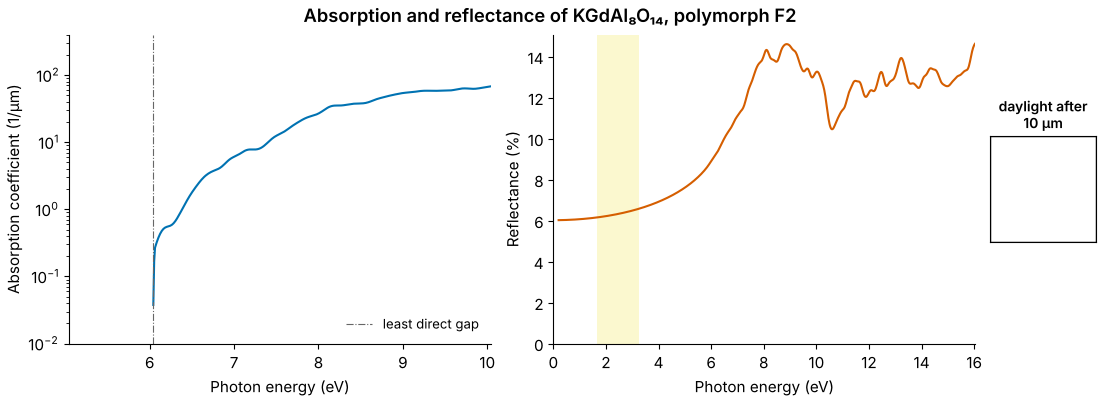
The absorption coefficient of the mean permittivity (left), and the reflectance face on as a mean over polarisations, smoothed by 0.05 eV (middle), moved up by 1.25 eV to HSE06's gap. Yellow marks the visible range. The square is the colour of daylight after 10 µm of the crystal, with no loss to reflection.

Daylight that has passed 10 µm of the crystal has the CIELAB coordinates L* 100, a* 0, b* 0, which is colourless. With no shift it has L* 100, a* 0, b* 0, which is colourless. Daylight and the eye are the CIE's standards, D65 and the observer of 1931.

These are the most prominent peaks of the mean ε₂ between bands below 16 eV, after smoothing by 0.1 eV. The shares are those of the transitions within 0.25 eV of each, by the shells on which they start and end.

| Energy (eV) | ε₂ | Largest shares |
| --- | --- | --- |
| 10.06 | 2.39 | O p → Gd d 37%, O p → O p 21% and O p → O s 9% |
| 13.22 | 2.62 | O p → O p 21%, O p → K d 20% and O p → Al p 13% |

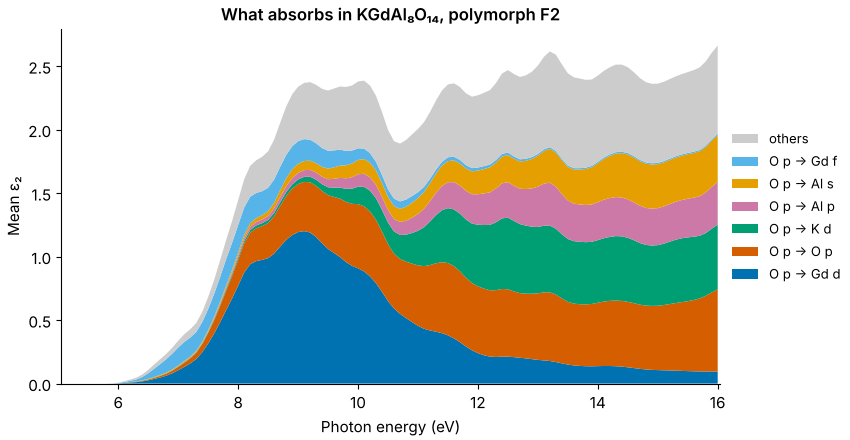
The mean ε₂, moved up by 1.25 eV to HSE06's gap, smoothed by 0.1 eV and split by the shells on which its transitions start and end. The shares are those at the coarser mesh's points, by the states' weights in the atoms' spheres.

#### Energy loss and films

A fast electron loses energy in proportion to −Im(1/ε), which peaks at a plasmon, where ε₁ passes through zero. A peak at which ε₁ stays far from zero comes from transitions between bands, and the main plasmon can lie above the range shown. Local fields, which are left out, move such peaks, and transitions above 30 eV count here only by their static part. The curve is highest near the end of its range, and isn't reliable there, since local fields can damp such a rise strongly and the calculated bands are running out.

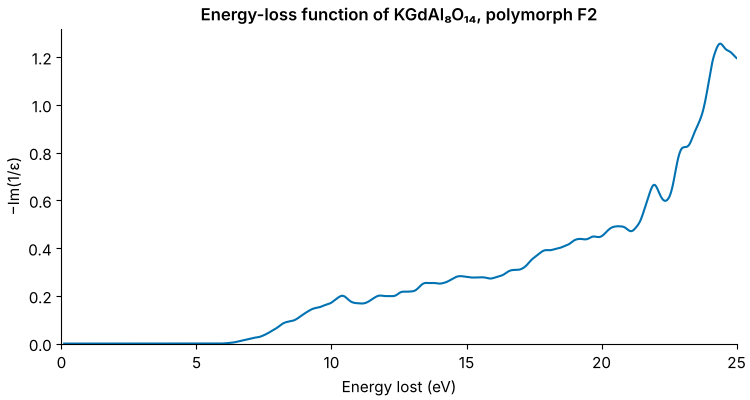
The loss function of the mean permittivity, as fast electrons would see it at small angles, moved up by 1.25 eV to HSE06's gap, smoothed by 0.1 eV.

A free-standing film of thickness d passes the share |(1 − r²) e^(iδ) / (1 − r² e^(2iδ))|² of the light, with r = (√ε − 1)/(√ε + 1) and δ = 2π √ε d/λ. The table gives it in %, for the mean permittivity.

| Wavelength (nm) | 50 nm | 200 nm | 1000 nm |
| --- | --- | --- | --- |
| 193 | 92.8 | 74.3 | 24.3 |
| 248 | 81.8 | 92.5 | 88.4 |
| 355 | 76.6 | 97.8 | 77.2 |
| 405 | 78.3 | 81.6 | 82.4 |
| 486 | 81.6 | 80.1 | 96.7 |
| 589 | 85.4 | 95.6 | 81.9 |
| 656 | 87.4 | 99.9 | 98.7 |
| 1064 | 94.3 | 80.8 | 96.9 |
| 1550 | 97.1 | 79.4 | 95.7 |
| 2500 | 98.9 | 87.1 | 83.7 |

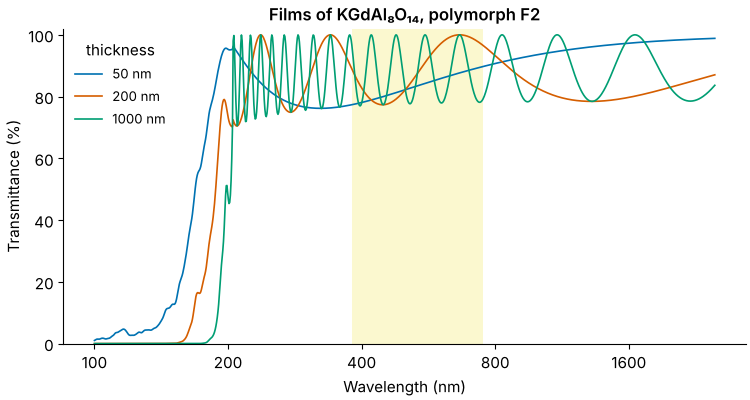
The transmittance of free-standing films of fine grains, with their interference fringes, moved up by 1.25 eV to HSE06's gap. Yellow marks the visible range.

#### Refractive index

Under the gap the principal indices are the roots of the tensor's eigenvalues, and the birefringence is the greatest less the least. The lattice's part, which lowers the index in the infrared, is left out.

| Wavelength (nm) | Least | Middle | Greatest | Mean | Birefringence |
| --- | --- | --- | --- | --- | --- |
| 248 | 1.740 | 1.749 | 1.796 | 1.762 | 0.055 |
| 355 | 1.681 | 1.689 | 1.720 | 1.697 | 0.040 |
| 405 | 1.670 | 1.678 | 1.707 | 1.685 | 0.037 |
| 486 | 1.659 | 1.667 | 1.694 | 1.674 | 0.035 |
| 589 | 1.652 | 1.660 | 1.686 | 1.666 | 0.033 |
| 656 | 1.649 | 1.657 | 1.682 | 1.663 | 0.033 |
| 1064 | 1.642 | 1.650 | 1.673 | 1.655 | 0.031 |
| 1550 | 1.639 | 1.647 | 1.671 | 1.652 | 0.031 |
| 2500 | 1.638 | 1.646 | 1.669 | 1.651 | 0.031 |
| 5000 | 1.638 | 1.645 | 1.668 | 1.650 | 0.031 |

The Abbe number is (n₅₈₉ − 1)/(n₄₈₆ − n₆₅₆) = 0.6659/0.01093 = 61. Infrared phonons and excitons, which are missing, would both lower it.

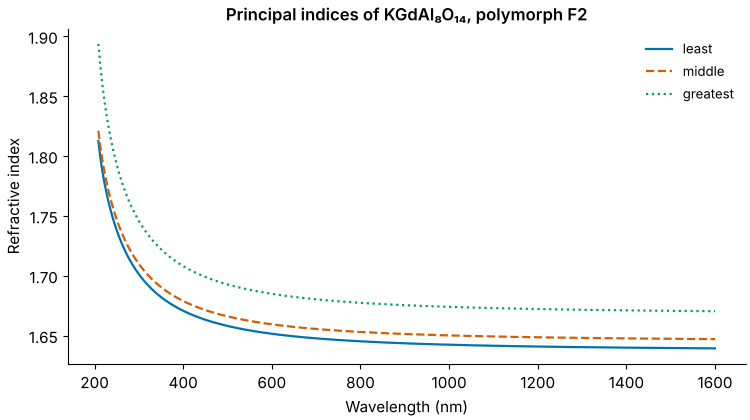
The three principal refractive indices where the crystal doesn't absorb by direct transitions, moved up by 1.25 eV to HSE06's gap. The lattice's part is left out.

Up to 4.53 eV the mean permittivity fits Sellmeier's form n² = 1.6676 + 1.0558 λ²/(λ² − 0.01620), with λ in µm, and misses by 1.1e-04 as a root mean square. From it come the group index, n − λ dn/dλ, and the dispersion of the group velocity, λ³/(2πc²) d²n/dλ². The lattice's part, which turns the dispersion negative in the infrared, is left out.

| Wavelength (nm) | Index | Group index | Dispersion (fs²/mm) |
| --- | --- | --- | --- |
| 355 | 1.697 | 1.802 | 234 |
| 405 | 1.685 | 1.761 | 185 |
| 486 | 1.674 | 1.724 | 140 |
| 589 | 1.666 | 1.698 | 108 |
| 656 | 1.663 | 1.689 | 94 |
| 1064 | 1.655 | 1.664 | 54 |
| 1550 | 1.652 | 1.657 | 36 |
| 2500 | 1.651 | 1.653 | 22 |

#### Error bars

Each value was found again from the coarser mesh's spectrum, and with the gap raised by its own error bar. Its error bar is the root of the sum of the two changes' squares. That covers the sampling of the Brillouin zone alone. The last column has each value with r²SCAN+rVV10+U's own gap, and so shows how much it hangs on the functional. Neither covers excitons, local fields or the lattice's motion.

|  | Finer mesh | Coarser mesh | Gap raised by its error bar | ± | With no shift |
| --- | --- | --- | --- | --- | --- |
| Mean electronic permittivity after the shift | 2.723 | 2.727 | 2.717 | 0.008 | 2.907 |
| Least principal permittivity | 2.681 | 2.682 | 2.675 | 0.006 | 2.855 |
| Greatest principal permittivity | 2.783 | 2.789 | 2.775 | 0.010 | 2.981 |
| Mean index at 589 nm | 1.6659 | 1.6671 | 1.6636 | 0.0026 | 1.7277 |
| Birefringence at 589 nm without local fields | 0.0335 | 0.0353 | 0.0332 | 0.0018 | 0.0414 |
| Abbe number | 60.9 | 60.4 | 61.6 | 0.8 | 44.9 |
| Energy at which absorption first reaches 1 per µm (eV) | 6.384 | 6.065 | 6.435 | 0.323 | 5.176 |
| Absorption 0.5 eV above the least direct gap (1/µm) | 2.13 | 3.02 | 2.14 | 0.89 | 1.70 |
| Absorption 1 eV above the least direct gap (1/µm) | 6.44 | 6.38 | 6.49 | 0.07 | 5.24 |
| Reflectance at 589 nm (%) | 6.24 | 6.26 | 6.21 | 0.04 | 7.12 |

The error bar of HSE06's gaps is the 0.0517 eV between its two meshes, and covers the mesh alone.

#### Limits

The r²SCAN+U run that starts HSE06 has a gap of 4.88 eV, against the spectrum's 4.76. It may have filled other orbitals of the open shell, or missed an edge's k-point, so what rests on it is uncertain by about that difference.

The run with spin–orbit coupling gave no result, because the electrons didn't settle.

HSE06's own direct gap is as low as 6.01 eV at its few points, so the single shift's 6.04 eV is too high.

The filling of the f shell comes from one start, and other fillings weren't searched here.

The shift rests on HSE06. Another hybrid can give another gap, which the error bars don't cover.

Local fields differ between the axes, so they can change the birefringence by far more than its error bar here. A self-consistent response to a field includes them, and this spectrum doesn't.

Gaussians at a few k-points give the absorption just above the edge as separate bumps, and what they spill under the least direct gap is cut from ε₂ but kept in ε₁. So the onset and any thin film's efficiency are rough.

Transitions within an open shell (d–d or f–f), which are weak but can set a crystal's colour, aren't described by independent electrons. Nor are the multiplets and the pull of a hole left in such a shell, so an edge that starts on one is rough.



Further known sources of error: the limited number of empty bands; the mesh of k-points or wave vectors.

## Carrier masses of KGdAl8O14 (F2)

The bands are VASP's, in r²SCAN, with a Hubbard U where the polymorph has one.

The values are those of one ordering, F2-1, which stands for 90% of the polymorph at 300 K. The other orderings are left out, and so is the scattering by disorder.

### The bands

The cell, in Å, is the one relaxed in r²SCAN+rVV10, with 48 atoms. Tensors below are in its Cartesian frame, directions in square brackets are the nearest short multiples of its vectors, within 8°, and k-points are fractions of its reciprocal vectors.

```
    0.8711     0.0000    -4.7577
    0.0000    -8.3865     0.0000
  -13.2208     4.1933    -0.0019
```

The density was found in r²SCAN+U without spin–orbit coupling, in VASP, with plane waves to 500 eV on a 6×4×2 mesh. rVV10, which serves the forces, is left out. U − J is 4.4 eV on Gd f, as fixed by linear response in this compound. The moments were started opposed, as in the lowest of the calculated orders, and the cell ended with 0.0 μB. That state is kept at every temperature.

VASP printed these iterations, with the energy, its change and the residuals:

```
       N       E                     dE             d eps       ncg     rms          rms(c)
DAV:   1     0.405111082416E+04    0.40511E+04   -0.11158E+05 17856   0.164E+03
DAV:   2     0.187598973306E+03   -0.38635E+04   -0.35353E+04 22760   0.688E+02
DAV:   3    -0.569057219734E+03   -0.75666E+03   -0.72531E+03 23664   0.278E+02
DAV:   4    -0.642388559779E+03   -0.73331E+02   -0.72009E+02 29784   0.110E+02
DAV:   5    -0.645762883261E+03   -0.33743E+01   -0.33361E+01 29744   0.248E+01
DAV:   6    -0.646033682692E+03   -0.27080E+00   -0.26980E+00 32096   0.645E+00    0.790E+01
DAV:   7    -0.540600314183E+03    0.10543E+03   -0.43802E+01 27568   0.234E+01    0.523E+01
DAV:   8    -0.531789654142E+03    0.88107E+01   -0.25449E+01 31904   0.467E+01    0.370E+01
DAV:   9    -0.529826331538E+03    0.19633E+01   -0.22482E+01 30720   0.308E+01    0.592E+01
DAV:  10    -0.530366845830E+03   -0.54051E+00   -0.28429E+00 25360   0.756E+00    0.105E+02
DAV:  11    -0.530264082532E+03    0.10276E+00   -0.12673E+00 30760   0.853E+00    0.879E+01
DAV:  12    -0.530396559782E+03   -0.13248E+00   -0.13391E+00 26616   0.684E+00    0.552E+01
DAV:  13    -0.530407882653E+03   -0.11323E-01   -0.42879E-01 26296   0.326E+00    0.538E+01
DAV:  14    -0.530410848018E+03   -0.29654E-02   -0.54616E-02 35168   0.763E-01    0.520E+01
DAV:  15    -0.530410584677E+03    0.26334E-03   -0.91535E-03 30208   0.499E-01    0.465E+01
DAV:  16    -0.530372411588E+03    0.38173E-01   -0.11856E-01 28368   0.229E+00    0.240E+01
DAV:  17    -0.530372065999E+03    0.34559E-03   -0.25112E-02 27968   0.757E-01    0.154E+01
DAV:  18    -0.530370296813E+03    0.17692E-02   -0.65337E-03 32424   0.371E-01    0.122E+01
DAV:  19    -0.530370074017E+03    0.22280E-03   -0.24255E-03 25888   0.309E-01    0.415E+00
DAV:  20    -0.530369403537E+03    0.67048E-03   -0.65559E-03 27424   0.498E-01    0.273E+00
DAV:  21    -0.530369557195E+03   -0.15366E-03   -0.96356E-04 21656   0.165E-01    0.210E+00
DAV:  22    -0.530369523139E+03    0.34056E-04   -0.14314E-04 16000   0.101E-01    0.409E-01
DAV:  23    -0.530369540081E+03   -0.16942E-04   -0.22280E-04 13872   0.685E-02    0.150E-01
DAV:  24    -0.530369548419E+03   -0.83381E-05   -0.65238E-05 11192   0.616E-02
   1 F= -.53036955E+03 E0= -.53036955E+03  d E =-.354158E-14  mag=     0.0000
```

Transport needs the bands' slopes within a few kT of each edge, which a uniform mesh smooths over where a valley is narrow. So the levels were found on an 8×6×4 mesh, and its spacing was then halved, up to three times, wherever a band bends sharply near an edge. That gave 114 distinct k-points, 100 of them on the uniform mesh. 38 valence and 24 conduction levels come within 1.2 eV of the edges, and BoltzTraP2 fitted each by a Fourier series that reaches 96 Å in real space. The density, the levels and the fit took 6016 s on 16 CPUs (AMD EPYC).

These are the levels in eV that VASP returned at those k-points, beginning with the nearest to either edge. V1 is the highest valence level and C1 the lowest conduction level.

| k | V3 | V2 | V1 | C1 | C2 | C3 |
| --- | --- | --- | --- | --- | --- | --- |
| (0, 0, 0) | 4.4352 | 4.5470 | 4.5470 | 9.4349 | 9.4349 | 9.6624 |
| (0.5, 0.5, 0) | 4.3547 | 4.6103 | 4.6107 | 9.6263 | 9.6269 | 9.7094 |
| (0.5, 0.5, 0.5) | 4.3547 | 4.6103 | 4.6107 | 9.6263 | 9.6269 | 9.7093 |
| (0.5, 0.5, 0.25) | 4.3548 | 4.6106 | 4.6106 | 9.6266 | 9.6266 | 9.7094 |
| (0.5, 0.333, 0.25) | 4.3608 | 4.6020 | 4.6021 | 9.6246 | 9.6247 | 9.7102 |
| (0.5, 0.333, 0.5) | 4.3601 | 4.6014 | 4.6016 | 9.6245 | 9.6249 | 9.7101 |
| (0.5, 0.333, 0) | 4.3575 | 4.5998 | 4.6000 | 9.6246 | 9.6250 | 9.7102 |
| (0.5, 0.333, −0.25) | 4.3564 | 4.5993 | 4.5994 | 9.6247 | 9.6250 | 9.7101 |
| (0, 0, 0.125) | 4.4351 | 4.5460 | 4.5460 | 9.4498 | 9.4498 | 9.6591 |
| (0, 0.083, 0) | 4.4292 | 4.5473 | 4.5473 | 9.4527 | 9.4527 | 9.6643 |
| (0, 0.083, −0.125) | 4.4285 | 4.5469 | 4.5469 | 9.4574 | 9.4575 | 9.6633 |
| (0.5, 0.167, 0.5) | 4.3783 | 4.5815 | 4.5815 | 9.6207 | 9.6208 | 9.7117 |
| (0.5, 0.167, 0.25) | 4.3778 | 4.5806 | 4.5807 | 9.6207 | 9.6209 | 9.7117 |
| (0.5, 0.167, −0.25) | 4.3764 | 4.5783 | 4.5783 | 9.6208 | 9.6210 | 9.7117 |
| (0.5, 0.167, 0) | 4.3759 | 4.5774 | 4.5774 | 9.6209 | 9.6210 | 9.7117 |
| (0.375, 0.5, 0) | 4.3582 | 4.5769 | 4.5773 | 9.6896 | 9.6900 | 9.7072 |
| (0.375, 0.5, 0.25) | 4.3576 | 4.5769 | 4.5773 | 9.6897 | 9.6899 | 9.7073 |
| (0.375, 0.5, 0.5) | 4.3582 | 4.5769 | 4.5773 | 9.6896 | 9.6900 | 9.7072 |
| (0.375, 0.5, −0.25) | 4.3576 | 4.5769 | 4.5773 | 9.6896 | 9.6900 | 9.7072 |
| (0.062, 0, 0) | 4.4403 | 4.5244 | 4.5244 | 9.4701 | 9.4701 | 9.6714 |
| (0.375, 0.333, 0.25) | 4.3638 | 4.5713 | 4.5714 | 9.6895 | 9.6902 | 9.7004 |
| (0.375, −0.333, 0.5) | 4.3629 | 4.5709 | 4.5710 | 9.6892 | 9.6903 | 9.7006 |
| (0.375, −0.333, −0.25) | 4.3677 | 4.5707 | 4.5710 | 9.6898 | 9.6898 | 9.7006 |
| (0.375, 0.333, 0.5) | 4.3697 | 4.5698 | 4.5703 | 9.6895 | 9.6897 | 9.7010 |
| (0.5, 0, 0.5) | 4.3915 | 4.5703 | 4.5703 | 9.6187 | 9.6188 | 9.7124 |
| (0.375, 0.333, 0) | 4.3650 | 4.5689 | 4.5694 | 9.6885 | 9.6904 | 9.7015 |
| (0.062, 0, −0.125) | 4.4408 | 4.5246 | 4.5246 | 9.4764 | 9.4765 | 9.6699 |
| (0.375, −0.333, 0) | 4.3716 | 4.5678 | 4.5687 | 9.6889 | 9.6896 | 9.7018 |
| (0.375, −0.333, 0.25) | 4.3673 | 4.5680 | 4.5686 | 9.6884 | 9.6902 | 9.7018 |
| (0.375, 0.333, −0.25) | 4.3711 | 4.5674 | 4.5683 | 9.6885 | 9.6899 | 9.7021 |
| (0.5, 0, 0.25) | 4.3907 | 4.5680 | 4.5680 | 9.6189 | 9.6189 | 9.7125 |
| (0.5, 0, 0) | 4.3902 | 4.5656 | 4.5656 | 9.6190 | 9.6190 | 9.7125 |
| (0.062, −0.083, 0) | 4.4359 | 4.5287 | 4.5290 | 9.4836 | 9.4839 | 9.6741 |
| (0.062, 0.083, −0.125) | 4.4362 | 4.5289 | 4.5291 | 9.4856 | 9.4859 | 9.6736 |
| (0.375, −0.167, 0.5) | 4.3913 | 4.5568 | 4.5573 | 9.6873 | 9.6895 | 9.6936 |
| (0.375, 0.167, 0.25) | 4.3901 | 4.5562 | 4.5568 | 9.6867 | 9.6898 | 9.6942 |
| (0.375, 0.167, 0.5) | 4.3930 | 4.5559 | 4.5564 | 9.6873 | 9.6886 | 9.6939 |
| (0, 0, 0.25) | 4.4350 | 4.5434 | 4.5434 | 9.4896 | 9.4896 | 9.6482 |
| (0, 0.5, 0.25) | 4.4074 | 4.5559 | 4.5559 | 9.6168 | 9.6168 | 9.7187 |
| (0, 0.5, 0.5) | 4.4092 | 4.5558 | 4.5559 | 9.6165 | 9.6172 | 9.7168 |
| (0, 0.5, 0) | 4.4092 | 4.5558 | 4.5558 | 9.6164 | 9.6173 | 9.7169 |
| (0.375, −0.167, −0.25) | 4.3932 | 4.5546 | 4.5551 | 9.6868 | 9.6882 | 9.6946 |
| (0.375, −0.167, 0.25) | 4.3886 | 4.5537 | 4.5544 | 9.6856 | 9.6893 | 9.6957 |
| (0, 0.333, −0.25) | 4.4205 | 4.5540 | 4.5541 | 9.5884 | 9.5886 | 9.7050 |
| (0, 0.333, 0) | 4.4185 | 4.5534 | 4.5535 | 9.5930 | 9.5936 | 9.7041 |
| (0.375, 0.167, 0) | 4.3887 | 4.5525 | 4.5533 | 9.6852 | 9.6890 | 9.6963 |
| (0.375, 0.167, −0.25) | 4.3920 | 4.5522 | 4.5529 | 9.6856 | 9.6880 | 9.6961 |
| (0.375, −0.167, 0) | 4.3907 | 4.5516 | 4.5523 | 9.6853 | 9.6882 | 9.6965 |
| (0, 0.333, 0.5) | 4.4119 | 4.5516 | 4.5517 | 9.6061 | 9.6068 | 9.7039 |
| (0, 0.333, 0.25) | 4.4087 | 4.5510 | 4.5510 | 9.6109 | 9.6115 | 9.7049 |
| (0.375, 0, 0.5) | 4.4082 | 4.5492 | 4.5492 | 9.6857 | 9.6857 | 9.6931 |
| (0, 0.167, 0) | 4.4293 | 4.5485 | 4.5486 | 9.4989 | 9.4990 | 9.6709 |
| (0.375, 0, 0.25) | 4.4055 | 4.5482 | 4.5482 | 9.6854 | 9.6854 | 9.6938 |
| (0, 0.167, −0.25) | 4.4266 | 4.5473 | 4.5474 | 9.5136 | 9.5138 | 9.6674 |
| (0.125, 0.5, 0) | 4.4251 | 4.5459 | 4.5461 | 9.6354 | 9.6360 | 9.7218 |
| (0.125, 0.5, 0.5) | 4.4251 | 4.5459 | 4.5461 | 9.6355 | 9.6359 | 9.7217 |
| (0.125, 0.5, 0.25) | 4.4256 | 4.5458 | 4.5460 | 9.6357 | 9.6357 | 9.7217 |
| (0.125, 0.5, −0.25) | 4.4256 | 4.5458 | 4.5460 | 9.6356 | 9.6357 | 9.7218 |
| (0.375, 0, −0.25) | 4.4069 | 4.5460 | 4.5460 | 9.6845 | 9.6846 | 9.6948 |
| (0.375, 0, 0) | 4.4037 | 4.5451 | 4.5451 | 9.6844 | 9.6844 | 9.6954 |
| (0, 0.167, 0.25) | 4.4193 | 4.5442 | 4.5442 | 9.5602 | 9.5607 | 9.6529 |
| (0, 0.167, 0.5) | 4.4166 | 4.5431 | 4.5431 | 9.5834 | 9.5838 | 9.6421 |
| (0, 0.083, 0.375) | 4.4234 | 4.5408 | 4.5408 | 9.5657 | 9.5660 | 9.6226 |
| (0, 0, 0.375) | 4.4349 | 4.5406 | 4.5406 | 9.5411 | 9.5411 | 9.6267 |
| (0, 0.083, 0.5) | 4.4235 | 4.5404 | 4.5404 | 9.5794 | 9.5796 | 9.6132 |
| (0, 0, 0.5) | 4.4351 | 4.5393 | 4.5393 | 9.5832 | 9.5833 | 9.5972 |
| (0.125, −0.333, 0) | 4.4390 | 4.5354 | 4.5355 | 9.6241 | 9.6245 | 9.7207 |
| (0.125, 0.333, −0.25) | 4.4378 | 4.5352 | 4.5353 | 9.6234 | 9.6234 | 9.7212 |
| (0.125, 0.333, 0.5) | 4.4379 | 4.5342 | 4.5344 | 9.6287 | 9.6289 | 9.7200 |
| (0.125, −0.333, 0.25) | 4.4327 | 4.5337 | 4.5338 | 9.6251 | 9.6256 | 9.7212 |
| (0.125, −0.333, −0.25) | 4.4359 | 4.5331 | 4.5334 | 9.6310 | 9.6312 | 9.7203 |
| (0.125, 0.333, 0) | 4.4301 | 4.5327 | 4.5329 | 9.6273 | 9.6281 | 9.7214 |
| (0.125, 0.333, 0.25) | 4.4311 | 4.5314 | 4.5319 | 9.6326 | 9.6332 | 9.7215 |
| (0.125, −0.333, 0.5) | 4.4291 | 4.5313 | 4.5318 | 9.6316 | 9.6324 | 9.7217 |
| (0.062, 0.083, 0.375) | 4.4280 | 4.5224 | 4.5225 | 9.5905 | 9.5910 | 9.6373 |
| (0.062, −0.083, 0.5) | 4.4281 | 4.5224 | 4.5225 | 9.5960 | 9.5962 | 9.6338 |
| (0.25, 0.5, 0.25) | 4.4257 | 4.5195 | 4.5203 | 9.6660 | 9.6662 | 9.7265 |
| (0.25, 0.5, −0.25) | 4.4257 | 4.5195 | 4.5203 | 9.6661 | 9.6661 | 9.7266 |
| (0.25, 0.5, 0) | 4.4255 | 4.5198 | 4.5201 | 9.6660 | 9.6663 | 9.7267 |
| (0.25, 0.5, 0.5) | 4.4255 | 4.5198 | 4.5201 | 9.6660 | 9.6662 | 9.7266 |
| (0.062, 0, 0.5) | 4.4376 | 4.5187 | 4.5187 | 9.5901 | 9.5901 | 9.6267 |
| (0.062, 0, 0.375) | 4.4376 | 4.5185 | 4.5185 | 9.5743 | 9.5744 | 9.6372 |
| (0.25, 0.333, 0.5) | 4.4317 | 4.5089 | 4.5090 | 9.6647 | 9.6649 | 9.7264 |
| (0.25, −0.333, −0.25) | 4.4306 | 4.5088 | 4.5089 | 9.6650 | 9.6652 | 9.7264 |
| (0.25, −0.333, 0) | 4.4336 | 4.5079 | 4.5087 | 9.6643 | 9.6644 | 9.7264 |
| (0.25, 0.333, −0.25) | 4.4334 | 4.5071 | 4.5081 | 9.6642 | 9.6644 | 9.7266 |
| (0.25, 0.333, 0.25) | 4.4291 | 4.5075 | 4.5077 | 9.6651 | 9.6657 | 9.7264 |
| (0.25, −0.333, 0.5) | 4.4289 | 4.5070 | 4.5071 | 9.6651 | 9.6657 | 9.7265 |
| (0.25, −0.333, 0.25) | 4.4313 | 4.5061 | 4.5069 | 9.6645 | 9.6649 | 9.7266 |
| (0.25, 0.333, 0) | 4.4301 | 4.5062 | 4.5067 | 9.6646 | 9.6653 | 9.7266 |
| (0.125, 0.167, −0.25) | 4.4469 | 4.5052 | 4.5056 | 9.5873 | 9.5877 | 9.7104 |
| (0.125, −0.167, 0) | 4.4463 | 4.5051 | 4.5054 | 9.5836 | 9.5839 | 9.7120 |
| (0.125, −0.167, −0.25) | 4.4439 | 4.5035 | 4.5037 | 9.6054 | 9.6059 | 9.7094 |
| (0.125, 0.167, 0) | 4.4413 | 4.5030 | 4.5031 | 9.5915 | 9.5919 | 9.7144 |
| (0.125, 0.167, 0.5) | 4.4412 | 4.5020 | 4.5021 | 9.6151 | 9.6152 | 9.7102 |
| (0.125, −0.167, 0.25) | 4.4385 | 4.5015 | 4.5015 | 9.6009 | 9.6014 | 9.7155 |
| (0.125, −0.167, 0.5) | 4.4369 | 4.4997 | 4.4998 | 9.6224 | 9.6230 | 9.7149 |
| (0.125, 0.167, 0.25) | 4.4361 | 4.4995 | 4.4997 | 9.6185 | 9.6195 | 9.7161 |
| (0.25, −0.167, −0.25) | 4.4317 | 4.4942 | 4.4947 | 9.6617 | 9.6617 | 9.7259 |
| (0.25, 0.167, 0.5) | 4.4299 | 4.4941 | 4.4945 | 9.6624 | 9.6626 | 9.7257 |
| (0.25, 0.167, −0.25) | 4.4340 | 4.4932 | 4.4939 | 9.6603 | 9.6605 | 9.7264 |
| (0.25, −0.167, 0.5) | 4.4274 | 4.4927 | 4.4933 | 9.6632 | 9.6637 | 9.7260 |
| (0.25, −0.167, 0) | 4.4338 | 4.4923 | 4.4931 | 9.6602 | 9.6604 | 9.7265 |
| (0.25, 0, −0.25) | 4.4367 | 4.4928 | 4.4928 | 9.6586 | 9.6586 | 9.7258 |
| (0.25, 0, 0.5) | 4.4336 | 4.4927 | 4.4927 | 9.6618 | 9.6619 | 9.7255 |
| (0.25, 0.167, 0.25) | 4.4274 | 4.4920 | 4.4927 | 9.6630 | 9.6637 | 9.7263 |
| (0.25, 0, 0.25) | 4.4288 | 4.4922 | 4.4922 | 9.6614 | 9.6615 | 9.7266 |
| (0.25, 0, 0) | 4.4326 | 4.4921 | 4.4921 | 9.6581 | 9.6582 | 9.7269 |
| (0.25, 0.167, 0) | 4.4313 | 4.4911 | 4.4920 | 9.6609 | 9.6616 | 9.7268 |
| (0.25, −0.167, 0.25) | 4.4296 | 4.4911 | 4.4919 | 9.6618 | 9.6624 | 9.7267 |
| (0.125, 0, 0) | 4.4433 | 4.4736 | 4.4736 | 9.5542 | 9.5542 | 9.7009 |
| (0.125, 0, −0.25) | 4.4456 | 4.4736 | 4.4736 | 9.5700 | 9.5700 | 9.6971 |
| (0.125, 0, 0.25) | 4.4391 | 4.4718 | 4.4718 | 9.5956 | 9.5957 | 9.6997 |
| (0.125, 0, 0.5) | 4.4407 | 4.4714 | 4.4714 | 9.6138 | 9.6138 | 9.6931 |

BoltzTraP2 returned 4.6107 eV for the valence band's top and 9.4349 eV for the conduction band's bottom. Their difference is a gap of 4.824 eV, against 3.184 eV in the run that relaxed the cell, which had rVV10 and other settings, and no Hubbard term. The gap is left as it is, with no hybrid's correction.

A series can swing between its points, so 40 further k-points beside the edges were calculated and kept out of the fit:

| k | V1 calculated | V1 fitted | C1 calculated | C1 fitted |
| --- | --- | --- | --- | --- |
| (0.004, −0.012, −0.011) | 4.5470 | 4.5469 | 9.4356 | 9.4355 |
| (−0.02, −0.009, 0.028) | 4.5447 | 4.5450 | 9.4388 | 9.4384 |
| (−0.012, 0.032, −0.071) | 4.5459 | 4.5459 | 9.4423 | 9.4422 |
| (−0.051, 0.059, 0.057) | 4.5334 | 4.5339 | 9.4688 | 9.4684 |
| (0.004, −0.012, 0.239) | 4.5436 | 4.5436 | 9.4844 | 9.4847 |
| (−0.02, −0.009, 0.278) | 4.5411 | 4.5407 | 9.4979 | 9.4989 |
| (−0.012, 0.032, 0.179) | 4.5441 | 4.5441 | 9.4710 | 9.4715 |
| (−0.051, 0.059, 0.307) | 4.5297 | 4.5273 | 9.5361 | 9.5404 |
| (0.004, 0.155, −0.011) | 4.5483 | 4.5483 | 9.4903 | 9.4904 |
| (−0.02, 0.158, 0.028) | 4.5471 | 4.5471 | 9.4984 | 9.4987 |
| (−0.012, 0.199, −0.071) | 4.5495 | 4.5498 | 9.5149 | 9.5146 |
| (−0.051, 0.226, 0.057) | 4.5446 | 4.5445 | 9.5561 | 9.5565 |
| (0.004, 0.155, −0.261) | 4.5468 | 4.5467 | 9.5109 | 9.5114 |
| (−0.02, 0.158, −0.222) | 4.5457 | 4.5456 | 9.5087 | 9.5091 |
| (−0.012, 0.199, −0.321) | 4.5467 | 4.5468 | 9.5456 | 9.5458 |
| (−0.051, 0.226, −0.193) | 4.5437 | 4.5439 | 9.5522 | 9.5521 |
| (0.129, −0.012, −0.011) | 4.4715 | 4.4721 | 9.5584 | 9.5578 |
| (0.105, −0.009, 0.028) | 4.4901 | 4.4874 | 9.5281 | 9.5299 |
| (0.113, 0.032, −0.071) | 4.4865 | 4.4850 | 9.5360 | 9.5364 |
| (0.074, 0.059, 0.057) | 4.5182 | 4.5151 | 9.5014 | 9.5043 |
| (−0.496, 0.322, 0.239) | 4.6008 | 4.6007 | 9.6245 | 9.6245 |
| (0.48, 0.325, 0.278) | 4.6005 | 4.6007 | 9.6260 | 9.6274 |
| (0.488, 0.365, 0.179) | 4.6046 | 4.6047 | 9.6257 | 9.6264 |
| (0.449, 0.392, 0.307) | 4.6015 | 4.6024 | 9.6391 | 9.6438 |
| (−0.496, 0.322, 0.489) | 4.6004 | 4.6005 | 9.6242 | 9.6244 |
| (0.48, 0.325, −0.472) | 4.5995 | 4.5997 | 9.6264 | 9.6274 |
| (0.488, 0.365, 0.429) | 4.6047 | 4.6048 | 9.6260 | 9.6264 |
| (0.449, 0.392, −0.443) | 4.6004 | 4.6012 | 9.6394 | 9.6437 |
| (−0.496, 0.488, −0.011) | 4.6106 | 4.6106 | 9.6264 | 9.6264 |
| (0.48, 0.491, 0.028) | 4.6098 | 4.6099 | 9.6284 | 9.6292 |
| (0.488, −0.468, −0.071) | 4.6101 | 4.6101 | 9.6272 | 9.6275 |
| (0.449, −0.441, 0.057) | 4.6031 | 4.6038 | 9.6404 | 9.6442 |
| (−0.496, 0.488, 0.239) | 4.6106 | 4.6107 | 9.6267 | 9.6267 |
| (0.48, 0.491, 0.278) | 4.6097 | 4.6099 | 9.6287 | 9.6294 |
| (0.488, −0.468, 0.179) | 4.6096 | 4.6097 | 9.6274 | 9.6277 |
| (0.449, −0.441, 0.307) | 4.6028 | 4.6036 | 9.6400 | 9.6440 |
| (−0.496, 0.488, 0.489) | 4.6106 | 4.6106 | 9.6263 | 9.6264 |
| (0.48, 0.491, −0.472) | 4.6097 | 4.6099 | 9.6285 | 9.6292 |
| (0.488, −0.468, 0.429) | 4.6099 | 4.6099 | 9.6270 | 9.6275 |
| (0.449, −0.441, −0.443) | 4.6038 | 4.6046 | 9.6399 | 9.6441 |

Over all the bands, weighted by how near each level is to its edge, the root mean square miss is 1.1 meV. The series doesn't overshoot the calculated edges.

### Valleys and band edges

A valley is a minimum of a band's distance from the gap. Minima with a barrier of under 15 meV between them count as one valley, which is placed at a point of symmetry if it holds one, and its depth is that of its lowest point. These lie within 0.3 eV of their edge. Copies are those that symmetry makes, less any that are joined in that way, and more copies or bands hold more carriers at the same energy. Each band here holds one electron to a cell, since the two spins are counted apart.

| Carriers | k | Depth (eV) | Copies | Bands |
| --- | --- | --- | --- | --- |
| holes | (0.5, 0.5, 0) | 0.000 | 1 | 1 |
| holes | (0.5, 0.5, 0.5) | 0.000 | 1 | 1 |
| holes | (0, 0.5, 0) | 0.055 | 1 | 1 |
| holes | (0, 0.5, 0.5) | 0.055 | 1 | 1 |
| holes | (0, 0, 0) | 0.162 | 1 | 4 |
| holes | (−0.131, −0.271, −0.056) | 0.259 | 2 | 1 |
| holes | (0.143, −0.271, 0.389) | 0.259 | 2 | 1 |
| holes | (0, 0, 0) | 0.295 | 1 | 2 |
| holes | (0.167, 0.5, −0.472) | 0.299 | 2 | 1 |
| holes | (−0.167, 0.5, −0.028) | 0.299 | 2 | 1 |
| electrons | (0, 0, 0) | 0.000 | 1 | 2 |
| electrons | (0, 0, 0.5) | 0.162 | 1 | 1 |
| electrons | (0.5, 0, 0.5) | 0.184 | 1 | 2 |
| electrons | (0.369, 0.062, 0.417) | 0.258 | 2 | 1 |
| electrons | (0, 0, 0.5) | 0.286 | 1 | 2 |
| electrons | (0.5, 0, 0) | 0.287 | 1 | 2 |

The highest valence band is 0.14 eV wide among the calculated points, and the lowest conduction band 0.26 eV.

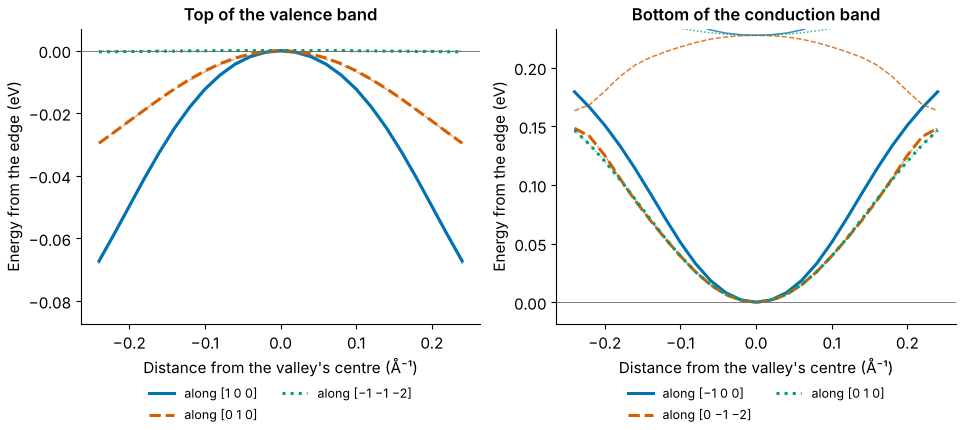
The interpolated bands of KGdAl8O14 (F2) near each edge, in r²SCAN+U, along the three principal axes of that side's conductivity. Thick lines are the band at the edge, and thin ones any of the next three that come into view. The two panels have their own scales.

The band at the holes' edge, in eV from that edge, through k = (0.5, 0.5, 0):

| Distance (Å⁻¹) | Along [1 0 0] | Along [0 1 0] | Along [−1 −1 −2] |
| --- | --- | --- | --- |
| −0.24 | −0.0672 | −0.0296 | −0.0004 |
| −0.22 | −0.0586 | −0.0261 | −0.0004 |
| −0.20 | −0.0497 | −0.0225 | −0.0003 |
| −0.18 | −0.0408 | −0.0190 | −0.0003 |
| −0.16 | −0.0324 | −0.0155 | −0.0002 |
| −0.14 | −0.0247 | −0.0122 | −0.0002 |
| −0.12 | −0.0180 | −0.0092 | −0.0001 |
| −0.10 | −0.0123 | −0.0065 | −0.0001 |
| −0.08 | −0.0078 | −0.0042 | 0.0000 |
| −0.06 | −0.0043 | −0.0024 | 0.0000 |
| −0.04 | −0.0019 | −0.0011 | 0.0000 |
| −0.02 | −0.0005 | −0.0003 | 0.0000 |
| 0.00 | 0.0000 | 0.0000 | 0.0000 |
| 0.02 | −0.0005 | −0.0003 | 0.0000 |
| 0.04 | −0.0019 | −0.0011 | 0.0000 |
| 0.06 | −0.0043 | −0.0024 | 0.0000 |
| 0.08 | −0.0078 | −0.0042 | 0.0000 |
| 0.10 | −0.0123 | −0.0065 | −0.0001 |
| 0.12 | −0.0180 | −0.0092 | −0.0001 |
| 0.14 | −0.0247 | −0.0122 | −0.0002 |
| 0.16 | −0.0324 | −0.0155 | −0.0002 |
| 0.18 | −0.0408 | −0.0190 | −0.0003 |
| 0.20 | −0.0497 | −0.0225 | −0.0003 |
| 0.22 | −0.0586 | −0.0261 | −0.0004 |
| 0.24 | −0.0672 | −0.0296 | −0.0004 |

Its rise is its mean move away from the gap at ±0.04 Å⁻¹, and a parabola has m/mₑ = 3.81 eV Å² × k² over that rise. These masses are the fitted series' at this one point, and the next section's average over all the warm carriers.

| Along | Rise (meV) | Mass (mₑ) |
| --- | --- | --- |
| [1 0 0] | 1.90 | 3.2 |
| [0 1 0] | 1.10 | 5.5 |
| [−1 −1 −2] | 0.00 | flat |

The band at the electrons' edge, in eV from that edge, through k = (0, 0, 0):

| Distance (Å⁻¹) | Along [−1 0 0] | Along [0 −1 −2] | Along [0 1 0] |
| --- | --- | --- | --- |
| −0.24 | 0.1794 | 0.1483 | 0.1467 |
| −0.22 | 0.1661 | 0.1414 | 0.1344 |
| −0.20 | 0.1509 | 0.1252 | 0.1202 |
| −0.18 | 0.1335 | 0.1056 | 0.1046 |
| −0.16 | 0.1140 | 0.0869 | 0.0879 |
| −0.14 | 0.0930 | 0.0700 | 0.0710 |
| −0.12 | 0.0715 | 0.0542 | 0.0545 |
| −0.10 | 0.0510 | 0.0394 | 0.0393 |
| −0.08 | 0.0329 | 0.0259 | 0.0259 |
| −0.06 | 0.0184 | 0.0147 | 0.0148 |
| −0.04 | 0.0081 | 0.0065 | 0.0067 |
| −0.02 | 0.0020 | 0.0016 | 0.0017 |
| 0.00 | 0.0000 | 0.0000 | 0.0000 |
| 0.02 | 0.0020 | 0.0016 | 0.0017 |
| 0.04 | 0.0081 | 0.0065 | 0.0067 |
| 0.06 | 0.0184 | 0.0147 | 0.0148 |
| 0.08 | 0.0329 | 0.0259 | 0.0259 |
| 0.10 | 0.0510 | 0.0394 | 0.0393 |
| 0.12 | 0.0715 | 0.0542 | 0.0545 |
| 0.14 | 0.0930 | 0.0700 | 0.0710 |
| 0.16 | 0.1140 | 0.0869 | 0.0879 |
| 0.18 | 0.1335 | 0.1056 | 0.1046 |
| 0.20 | 0.1509 | 0.1252 | 0.1202 |
| 0.22 | 0.1661 | 0.1414 | 0.1344 |
| 0.24 | 0.1794 | 0.1483 | 0.1467 |

Its rises and masses are found in the same way.

| Along | Rise (meV) | Mass (mₑ) |
| --- | --- | --- |
| [−1 0 0] | 8.10 | 0.75 |
| [0 −1 −2] | 6.50 | 0.94 |
| [0 1 0] | 6.70 | 0.91 |

### Effective masses

The mass that counts for conduction averages over every valley and band that the carriers occupy. With one time τ between collisions, σ = ne²τ/m, so the calculated σ/τ and n give the tensor 1/m without any knowledge of τ.

For holes at 300 K, BoltzTraP2 returned these densities and conductivities, with σ/τ in 10¹⁶ S/(m s):

| Fermi level into the band (eV) | Holes per cm³ | xx | xy | xz | yy | yz | zz |
| --- | --- | --- | --- | --- | --- | --- | --- |
| −0.280 | 1.00×10¹⁶ | 0.0003 | 0.0000 | −0.0012 | 0.0017 | 0.0000 | 0.0067 |
| −0.260 | 2.17×10¹⁶ | 0.0006 | 0.0000 | −0.0027 | 0.0037 | 0.0000 | 0.0146 |
| −0.240 | 4.70×10¹⁶ | 0.0012 | 0.0000 | −0.0058 | 0.0080 | 0.0000 | 0.0317 |
| −0.220 | 1.02×10¹⁷ | 0.0027 | 0.0000 | −0.0126 | 0.0174 | 0.0000 | 0.0687 |
| −0.200 | 2.21×10¹⁷ | 0.0059 | 0.0000 | −0.0272 | 0.0376 | 0.0000 | 0.1489 |
| −0.180 | 4.79×10¹⁷ | 0.0127 | 0.0000 | −0.0590 | 0.0816 | −0.0001 | 0.3227 |
| −0.160 | 1.04×10¹⁸ | 0.0276 | 0.0000 | −0.1279 | 0.1767 | −0.0001 | 0.6990 |
| −0.140 | 2.25×10¹⁸ | 0.0597 | 0.0000 | −0.2769 | 0.3823 | −0.0002 | 1.5135 |
| −0.120 | 4.86×10¹⁸ | 0.1290 | 0.0001 | −0.5986 | 0.8256 | −0.0005 | 3.2723 |
| −0.100 | 1.05×10¹⁹ | 0.2780 | 0.0002 | −1.2905 | 1.7758 | −0.0012 | 7.0545 |
| −0.080 | 2.25×10¹⁹ | 0.5956 | 0.0004 | −2.7645 | 3.7856 | −0.0025 | 15.1135 |
| −0.060 | 4.78×10¹⁹ | 1.2593 | 0.0009 | −5.8458 | 7.9234 | −0.0051 | 31.9629 |
| −0.040 | 9.95×10¹⁹ | 2.5945 | 0.0017 | −12.0457 | 15.9941 | −0.0103 | 65.8808 |

Between those rows, the 1.0×10¹⁷ holes per cm³ of a net doping of 10¹⁷ have this σ/τ, in the same unit:

```
    0.002658     0.000002    -0.012337
    0.000002     0.017048    -0.000011
   -0.012337    -0.000011     0.067435
```

Dividing by ne²/mₑ = 0.2818, also in that unit, gives 1/m in 1/mₑ:

```
    0.00943     0.00001    -0.04378
    0.00001     0.06050    -0.00004
   -0.04378    -0.00004     0.23930
```

Its principal masses are 4.0 along [−1 0 0], 17 along [0 −1 0] and over 30 along [−1 −1 −2]. The conductivity mass of grains side by side is their harmonic mean, 9.70 mₑ. The Fermi level lies 0.220 eV from the edge, inside the gap, where one parabolic band of free electrons would hold 4.96×10¹⁵ per cm³. The density-of-states mass is therefore (1.00×10¹⁷/4.96×10¹⁵)^(2/3) = 7.41 mₑ.

With four different tenths of the k-points left out of the fit, though never the two at the edges, the conductivity mass is 9.740, 9.694, 9.778 and 9.621. Its largest change, 0.080 mₑ, is taken as the error from the sampling.

For electrons at 300 K, BoltzTraP2 returned these densities and conductivities, with σ/τ in 10¹⁶ S/(m s):

| Fermi level into the band (eV) | Electrons per cm³ | xx | xy | xz | yy | yz | zz |
| --- | --- | --- | --- | --- | --- | --- | --- |
| −0.200 | 1.05×10¹⁶ | 0.0232 | 0.0000 | −0.0011 | 0.0225 | 0.0000 | 0.0319 |
| −0.180 | 2.28×10¹⁶ | 0.0503 | 0.0000 | −0.0025 | 0.0488 | 0.0001 | 0.0690 |
| −0.160 | 4.95×10¹⁶ | 0.1090 | −0.0001 | −0.0054 | 0.1058 | 0.0001 | 0.1496 |
| −0.140 | 1.07×10¹⁷ | 0.2362 | −0.0001 | −0.0117 | 0.2290 | 0.0003 | 0.3239 |
| −0.120 | 2.32×10¹⁷ | 0.5109 | −0.0003 | −0.0253 | 0.4954 | 0.0006 | 0.7008 |
| −0.100 | 5.01×10¹⁷ | 1.1026 | −0.0007 | −0.0547 | 1.0692 | 0.0013 | 1.5129 |
| −0.080 | 1.08×10¹⁸ | 2.3679 | −0.0015 | −0.1180 | 2.2957 | 0.0026 | 3.2507 |
| −0.060 | 2.30×10¹⁸ | 5.0330 | −0.0036 | −0.2536 | 4.8781 | 0.0054 | 6.9167 |
| −0.040 | 4.84×10¹⁸ | 10.4791 | −0.0090 | −0.5395 | 10.1503 | 0.0104 | 14.4323 |
| −0.020 | 9.89×10¹⁸ | 21.0003 | −0.0240 | −1.1257 | 20.3170 | 0.0177 | 29.0458 |
| 0.000 | 1.93×10¹⁹ | 39.5440 | −0.0643 | −2.2669 | 38.1781 | 0.0233 | 55.1182 |
| +0.020 | 3.54×10¹⁹ | 68.3719 | −0.1606 | −4.3188 | 65.8037 | 0.0148 | 96.5371 |
| +0.040 | 6.11×10¹⁹ | 107.2500 | −0.3523 | −7.6684 | 102.8120 | −0.0278 | 154.5290 |
| +0.060 | 9.99×10¹⁹ | 152.7020 | −0.6590 | −12.6947 | 145.8530 | −0.1193 | 227.1300 |

Between those rows, the 1.0×10¹⁷ electrons per cm³ of a net doping of 10¹⁷ have this σ/τ, in the same unit:

```
    0.2202    -0.0001    -0.0109
   -0.0001     0.2136     0.0003
   -0.0109     0.0003     0.3021
```

Dividing by ne²/mₑ = 0.2818, also in that unit, gives 1/m in 1/mₑ:

```
    0.782     0.000    -0.039
    0.000     0.758     0.001
   -0.039     0.001     1.072
```

Its principal masses are 0.93 along [−1 0 0], 1.3 along [0 −1 −2] and 1.3 along [0 −1 0]. The conductivity mass of grains side by side is their harmonic mean, 1.15 mₑ. The Fermi level lies 0.142 eV from the edge, inside the gap, where one parabolic band of free electrons would hold 1.04×10¹⁷ per cm³. The density-of-states mass is therefore (1.00×10¹⁷/1.04×10¹⁷)^(2/3) = 0.975 mₑ.

With four different tenths of the k-points left out of the fit, though never the two at the edges, the conductivity mass is 1.149, 1.151, 1.163 and 1.152. Its largest change, 0.014 mₑ, is taken as the error from the sampling. BoltzTraP2's four fits and sums, for both carriers, took 42 s on 4 CPUs (AMD EPYC).

Hotter carriers reach further from the edge, where a band is no longer a parabola and other valleys begin:

| Carriers | T (K) | Lightest | Middle | Heaviest | Conductivity mass | Density-of-states mass |
| --- | --- | --- | --- | --- | --- | --- |
| holes | 300 | 4.04 | 16.5 | over 30 | 9.70 | 7.41 |
| holes | 600 | 6.64 | 28.9 | over 30 | 16.1 | 6.88 |
| holes | 900 | 10.2 | over 30 | over 30 | 23.7 | 6.64 |
| electrons | 300 | 0.928 | 1.29 | 1.32 | 1.15 | 0.975 |
| electrons | 600 | 2.68 | 4.93 | 4.98 | 3.86 | 1.87 |
| electrons | 900 | 6.70 | 15.6 | 16.6 | 11.0 | 3.16 |

### The undoped crystal

A band holds carriers as N = 2(m kT/2πħ²)^(3/2) levels at its edge would, with m the density-of-states mass above. Heat then excites nᵢ = √(N_c N_v) exp(−E_g/2kT) of each kind. The gap is 4.824 eV, as these bands have it, and is kept at its value for atoms at rest.

| T (K) | N_c (per cm³) | N_v (per cm³) | E_g/2kT | nᵢ (per cm³) | Fermi level above the valence top (eV) |
| --- | --- | --- | --- | --- | --- |
| 300 | 2.41×10¹⁹ | 5.06×10²⁰ | 93.30 | 3.33×10⁻²¹ | 2.451 |
| 600 | 1.82×10²⁰ | 1.28×10²¹ | 46.65 | 2.65 | 2.463 |
| 900 | 7.31×10²⁰ | 2.23×10²¹ | 31.10 | 3.97×10⁷ | 2.455 |

### The Hall effect

With one kind of carrier alone, a Hall measurement gives n/r in place of the carriers' density n. With one time between collisions, the factor r is 1 for a single parabolic band, and departs from it where bands are warped or where light and heavy carriers conduct together. The sums were taken on a mesh of 105×63×45. For each carrier, S is the sum of v²(−∂f/∂E) along an axis, in 1/mₑ, and A is that of the slopes times the band's curvature in the plane of two axes, in 1/mₑ². For a field along axis 3, r₃ = A₁₂/(S₁S₂), and likewise for the others. None is given where the carriers would have to move along an axis with a mass over 3, since they would hop. A time that changes with energy would raise r. The fit and these sums took 41 s on 16 CPUs (AMD EPYC).

For electrons, axes 1, 2 and 3 lie along [−1 0 0], [0 −1 −2] and [0 1 0].

| T (K) | Per cm³ | S₁ | S₂ | S₃ | A₂₃ | A₁₃ | A₁₂ | r₁ | r₂ | r₃ |
| --- | --- | --- | --- | --- | --- | --- | --- | --- | --- | --- |
| 300 | 10¹⁷ | 1.077 | 0.7765 | 0.7579 | 0.6819 | 0.9172 | 0.9377 | 1.16 | 1.12 | 1.12 |
| 300 | 10¹⁹ | 1.048 | 0.7479 | 0.7287 | 0.6414 | 0.8682 | 0.8892 | 1.18 | 1.14 | 1.14 |
| 300 | 10²⁰ | 0.8138 | 0.5351 | 0.5178 | 0.3822 | 0.5352 | 0.5557 | 1.38 | 1.27 | 1.28 |
| 600 | 10¹⁷ | 0.3729 | 0.2015 | 0.2024 | 0.1474 | 0.2071 | 0.2117 | 3.62 | 2.74 | 2.82 |
| 600 | 10¹⁹ | 0.3680 | 0.1974 | 0.1984 | 0.1436 | 0.2020 | 0.2066 | 3.67 | 2.77 | 2.85 |
| 600 | 10²⁰ | 0.3297 | 0.1665 | 0.1687 | 0.1159 | 0.1649 | 0.1684 | 4.13 | 2.97 | 3.07 |
| 900 | 10¹⁷ | 0.1491 | 0.06049 | 0.06418 | 0.04051 | 0.05890 | 0.05936 | 10.44 | 6.16 | 6.59 |
| 900 | 10¹⁹ | 0.1484 | 0.06003 | 0.06374 | 0.04014 | 0.05840 | 0.05883 | 10.49 | 6.17 | 6.62 |
| 900 | 10²⁰ | 0.1428 | 0.05612 | 0.05994 | 0.03701 | 0.05412 | 0.05443 | 11.00 | 6.32 | 6.81 |

### Limits

A mass's error bar is its largest change when a tenth of the k-points is left out of the fit. That covers the sampling alone, and not the functional or the model. Spin–orbit coupling is left out of F2-1, though heavy elements make up much of a band edge in the run that relaxed the cell, so that side's mass is uncertain. Spin–orbit coupling is left out, though it's strong in the open f shell of Gd. So the moments are of spin alone, and wherever f states carry the current these values may be off by far more than their error bars. Any open shell's filling is the one in which the run settled, and wasn't compared with others. No Boltzmann mobility is given. Moments that heat has disordered would scatter the carriers and change their bands, which this calculation leaves out. Whether the crystal can be doped is a question for its defects.

## Thermoelectric transport in KGdAl8O14 (F2)

The bands are VASP's, in r²SCAN, with a Hubbard U where the polymorph has one.

The values are those of one ordering, F2-1, which stands for 90% of the polymorph at 300 K. The other orderings are left out, and so is the scattering by disorder. The bands, and any rates of scattering, are those of the calculation of the carriers.

### From the bands alone

The Seebeck coefficient S is the mean entropy that a carrier takes with it, over its charge. It depends on how the time between collisions changes with energy, and not on its size, so with few carriers, all of one kind, the bands nearly settle it. Rigid bands are filled to each doping. Two simple models show how much it hangs on the scattering: one time for all carriers, and a rate in proportion to the density of states, as sound waves give. σ/τ is the conductivity for each second of that one time. A mean S is tr(σS)/tr σ, in which each direction counts by its conductivity, so off-diagonal terms can put it outside the three entries shown. The second model's rate can turn the sign of S, which is that model's doing and no prediction. Where heat excites about as many carriers as the doping gives, electrons and holes cancel in S, which then hangs on the gap and on the ratio of their times.

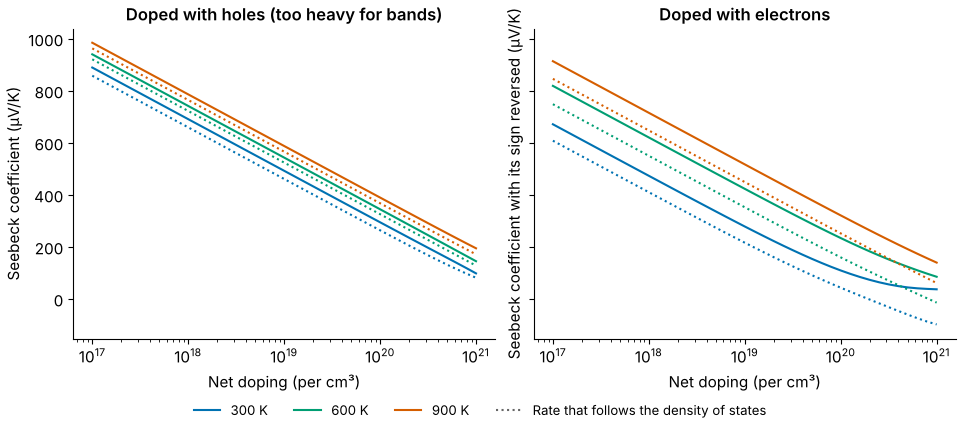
The Seebeck coefficient of KGdAl8O14 (F2) from its bands alone, for grains side by side. Solid lines give every carrier the same time between collisions, and dotted ones a rate of scattering in proportion to the density of states. Where the carriers are too heavy for bands, the values are only formal.

With holes, which are too heavy for band transport, so that these are formal values, BoltzTraP2's sums give the following, with S in μV/K:

| T (K) | Net doping per cm³ | Fermi level into the band (eV) | S xx | S yy | S zz | Mean S | Mean S in the second model | σ/τ (S/(m s)) |
| --- | --- | --- | --- | --- | --- | --- | --- | --- |
| 300 | 10¹⁷ | −0.220 | +898 | +864 | +900 | +889 | +858 | 2.90×10¹⁴ |
| 300 | 3×10¹⁷ | −0.192 | +804 | +769 | +805 | +795 | +763 | 8.71×10¹⁴ |
| 300 | 10¹⁸ | −0.161 | +700 | +665 | +702 | +691 | +659 | 2.90×10¹⁵ |
| 300 | 3×10¹⁸ | −0.132 | +605 | +571 | +607 | +596 | +565 | 8.71×10¹⁵ |
| 300 | 10¹⁹ | −0.101 | +502 | +467 | +503 | +493 | +461 | 2.90×10¹⁶ |
| 300 | 3×10¹⁹ | −0.072 | +407 | +373 | +408 | +398 | +367 | 8.64×10¹⁶ |
| 300 | 10²⁰ | −0.040 | +304 | +270 | +305 | +295 | +264 | 2.83×10¹⁷ |
| 300 | 3×10²⁰ | −0.007 | +211 | +180 | +210 | +201 | +172 | 8.04×10¹⁷ |
| 300 | 10²¹ | +0.037 | +115 | +99 | +102 | +98 | +81 | 2.22×10¹⁸ |
| 600 | 10¹⁷ | −0.489 | +1026 | +956 | +940 | +940 | +921 | 1.75×10¹⁴ |
| 600 | 3×10¹⁷ | −0.432 | +931 | +861 | +846 | +845 | +826 | 5.25×10¹⁴ |
| 600 | 10¹⁸ | −0.370 | +827 | +757 | +742 | +742 | +722 | 1.75×10¹⁵ |
| 600 | 3×10¹⁸ | −0.313 | +733 | +663 | +647 | +647 | +628 | 5.25×10¹⁵ |
| 600 | 10¹⁹ | −0.251 | +629 | +559 | +543 | +543 | +524 | 1.75×10¹⁶ |
| 600 | 3×10¹⁹ | −0.194 | +535 | +465 | +449 | +449 | +429 | 5.22×10¹⁶ |
| 600 | 10²⁰ | −0.130 | +433 | +362 | +344 | +345 | +326 | 1.72×10¹⁷ |
| 600 | 3×10²⁰ | −0.070 | +342 | +270 | +249 | +250 | +231 | 4.94×10¹⁷ |
| 600 | 10²¹ | +0.003 | +253 | +177 | +141 | +145 | +128 | 1.42×10¹⁸ |
| 900 | 10¹⁷ | −0.777 | +1099 | +1033 | +972 | +985 | +963 | 1.19×10¹⁴ |
| 900 | 3×10¹⁷ | −0.691 | +1004 | +938 | +878 | +890 | +868 | 3.57×10¹⁴ |
| 900 | 10¹⁸ | −0.598 | +900 | +834 | +774 | +786 | +764 | 1.19×10¹⁵ |
| 900 | 3×10¹⁸ | −0.513 | +806 | +740 | +679 | +692 | +670 | 3.57×10¹⁵ |
| 900 | 10¹⁹ | −0.419 | +702 | +636 | +576 | +588 | +566 | 1.19×10¹⁶ |
| 900 | 3×10¹⁹ | −0.334 | +608 | +542 | +481 | +493 | +471 | 3.56×10¹⁶ |
| 900 | 10²⁰ | −0.239 | +504 | +439 | +377 | +390 | +368 | 1.17×10¹⁷ |
| 900 | 3×10²⁰ | −0.152 | +411 | +347 | +282 | +296 | +273 | 3.41×10¹⁷ |
| 900 | 10²¹ | −0.049 | +312 | +253 | +178 | +195 | +171 | 1.02×10¹⁸ |

With four different tenths of the k-points left out of the fit, the mean S at 300 K and 10¹⁹ holes per cm³ is +492.2, +492.4, +490.2 and +491.6.

With electrons, BoltzTraP2's sums give the following, with S in μV/K:

| T (K) | Net doping per cm³ | Fermi level into the band (eV) | S xx | S yy | S zz | Mean S | Mean S in the second model | σ/τ (S/(m s)) |
| --- | --- | --- | --- | --- | --- | --- | --- | --- |
| 300 | 10¹⁷ | −0.142 | −666 | −665 | −680 | −671 | −608 | 2.45×10¹⁵ |
| 300 | 3×10¹⁷ | −0.113 | −571 | −570 | −585 | −577 | −514 | 7.35×10¹⁵ |
| 300 | 10¹⁸ | −0.082 | −468 | −466 | −482 | −473 | −410 | 2.45×10¹⁶ |
| 300 | 3×10¹⁸ | −0.053 | −374 | −373 | −388 | −379 | −317 | 7.29×10¹⁶ |
| 300 | 10¹⁹ | −0.020 | −272 | −271 | −287 | −278 | −216 | 2.37×10¹⁷ |
| 300 | 3×10¹⁹ | +0.014 | −184 | −183 | −202 | −191 | −129 | 6.63×10¹⁷ |
| 300 | 10²⁰ | +0.060 | −96 | −98 | −125 | −109 | −43 | 1.75×10¹⁸ |
| 300 | 3×10²⁰ | +0.109 | −23 | −34 | −87 | −58 | +28 | 3.12×10¹⁸ |
| 300 | 10²¹ | +0.164 | +55 | +23 | −71 | −37 | +98 | 4.32×10¹⁸ |
| 600 | 10¹⁷ | −0.388 | −792 | −798 | −844 | −819 | −748 | 7.30×10¹⁴ |
| 600 | 3×10¹⁷ | −0.331 | −697 | −704 | −749 | −724 | −654 | 2.19×10¹⁵ |
| 600 | 10¹⁸ | −0.269 | −593 | −600 | −645 | −621 | −550 | 7.29×10¹⁵ |
| 600 | 3×10¹⁸ | −0.212 | −499 | −506 | −551 | −526 | −456 | 2.18×10¹⁶ |
| 600 | 10¹⁹ | −0.150 | −395 | −402 | −448 | −423 | −352 | 7.17×10¹⁶ |
| 600 | 3×10¹⁹ | −0.092 | −302 | −309 | −356 | −331 | −259 | 2.08×10¹⁷ |
| 600 | 10²⁰ | −0.028 | −202 | −211 | −260 | −234 | −160 | 6.24×10¹⁷ |
| 600 | 3×10²⁰ | +0.034 | −116 | −128 | −184 | −155 | −74 | 1.47×10¹⁸ |
| 600 | 10²¹ | +0.106 | −26 | −49 | −114 | −85 | +14 | 2.87×10¹⁸ |
| 900 | 10¹⁷ | −0.690 | −878 | −891 | −937 | −914 | −846 | 2.57×10¹⁴ |
| 900 | 3×10¹⁷ | −0.605 | −783 | −796 | −842 | −819 | −751 | 7.71×10¹⁴ |
| 900 | 10¹⁸ | −0.511 | −680 | −693 | −738 | −715 | −647 | 2.57×10¹⁵ |
| 900 | 3×10¹⁸ | −0.426 | −585 | −598 | −644 | −621 | −553 | 7.70×10¹⁵ |
| 900 | 10¹⁹ | −0.333 | −481 | −494 | −540 | −517 | −449 | 2.56×10¹⁶ |
| 900 | 3×10¹⁹ | −0.247 | −387 | −400 | −446 | −423 | −355 | 7.58×10¹⁶ |
| 900 | 10²⁰ | −0.153 | −284 | −298 | −344 | −321 | −252 | 2.43×10¹⁷ |
| 900 | 3×10²⁰ | −0.066 | −191 | −207 | −254 | −231 | −160 | 6.59×10¹⁷ |
| 900 | 10²¹ | +0.032 | −92 | −113 | −162 | −140 | −61 | 1.65×10¹⁸ |

With four different tenths of the k-points left out of the fit, the mean S at 300 K and 10¹⁹ electrons per cm³ is −278.3, −278.3, −279.4 and −278.5.

### Limits

The error bar on a Seebeck coefficient from the bands alone is its largest change when a tenth of the k-points is left out of the fit. That covers the sampling alone, and not the functional or the model. Spin–orbit coupling is left out of F2-1, though heavy elements make up much of a band edge in the run that relaxed the cell, so that side's mass is uncertain. U − J is 4.4 eV on Gd f, as fixed by linear response in this compound. The moments were started opposed, as in the lowest of the calculated orders, and the cell ended with 0.0 μB. That state is kept at every temperature. Spin–orbit coupling is left out, though it's strong in the open f shell of Gd. So the moments are of spin alone, and wherever f states carry the current these values may be off by far more than their error bars. Any open shell's filling is the one in which the run settled, and wasn't compared with others. No power factor is given. Moments that heat has disordered would scatter the carriers and change their bands, which this calculation leaves out. The holes are so heavy that they may hop, and the Seebeck coefficient of a band then doesn't apply. The bands are taken as rigid, and as they are at 0 K. Whether the crystal can be doped so far, or survives these temperatures, isn't decided here.
